# Simulated properties of Nb5Ag3Cl28, polymorph S5

The nominal charges in Nb5Ag3Cl28 are Nb +5, Ag +1 and Cl -1. A structure search gave the polymorphs and their orderings their names. “The learned potential” is the interatomic potential of that search. These logs supplement a report on the compound, whose other calculations supply the inputs that aren't derived here.

S5, an ordered state, as relaxed in r²SCAN+rVV10 with no U, in fractional coordinates:
P1; a 6.292, b 9.329, c 15.728, α 84.3, β 89.7, γ 89.8
Nb 0.810 0.495 0.308
Nb 0.295 0.017 0.072
Nb 0.800 0.618 0.880
Nb 0.324 0.901 0.534
Nb 0.817 0.314 0.720
Ag 0.287 0.162 0.336
Ag 0.807 0.962 0.335
Ag 0.802 0.278 0.102
Cl 0.975 0.719 0.301
Cl 0.408 0.267 0.075
Cl 0.151 0.792 0.086
Cl 0.586 0.945 0.157
Cl 0.678 0.247 0.297
Cl 0.097 0.068 0.207
Cl 0.093 0.498 0.941
Cl 0.519 0.432 0.662
Cl 0.963 0.836 0.867
Cl 0.480 0.132 0.513
Cl 0.007 0.028 0.466
Cl 0.181 0.935 0.664
Cl 0.631 0.618 0.009
Cl 0.987 0.317 0.593
Cl 0.116 0.237 0.797
Cl 0.959 0.569 0.737
Cl 0.520 0.580 0.229
Cl 0.117 0.393 0.381
Cl 0.642 0.506 0.436
Cl 0.461 0.999 0.945
Cl 0.982 0.114 0.002
Cl 0.502 0.701 0.804
Cl 0.663 0.094 0.734
Cl 0.655 0.366 0.865
Cl 0.003 0.459 0.176
Cl 0.152 0.685 0.522
Cl 0.633 0.796 0.582
Cl 0.431 0.881 0.379
Nb has 6 Cl at 2.26–2.59 Å; Ag has 3 to 6 Cl at 2.49–3.03 Å (uncounted ones from 3.07).
By those neighbours, the Nb polyhedra share edges with one another and form isolated groups; the Ag polyhedra share edges with one another and form isolated groups and chains. All the bonds between cations and anions together form isolated groups and sheets.

A calculation below may use another cell or other axes, or relax the structure again.

## Charges and bonding of Nb5Ag3Cl28 in polymorph S5

It is one ordered structure, in space group P1.

Bader's analysis divides space at the surfaces across which the electron density has no gradient, so that each nucleus has a basin. The basins were found in the density of all electrons, rebuilt from the projector-augmented waves, with the weights of Yu and Trinkle in critic2. The smooth valence density was then added up in them, since a grid can't resolve the cusps at the nuclei.

The cell has 36 atoms, and these vectors in Å, which fix the axes x, y and z and all fractional coordinates: a₁ = (6.2920, -0.0046, -0.0211); a₂ = (0.0348, 9.3290, -0.0213); a₃ = (0.1433, 1.5914, 15.6465). The density is that of r²SCAN+rVV10 in VASP at 600 eV, on a 3×2×1 mesh of k-points, and is tabulated on a grid of 90×144×240 points.

```
       N       E                     dE             d eps       ncg     rms          rms(c)
DAV:   1    -0.397457555483E+03   -0.39746E+03   -0.11608E+01  2088   0.179E+01    0.373E+01
DAV:   2    -0.397261445994E+03    0.19611E+00   -0.10970E+00  2304   0.702E+00    0.206E+01
DAV:   3    -0.397314409248E+03   -0.52963E-01   -0.48199E-01  2344   0.482E+00    0.841E+00
DAV:   4    -0.397208730451E+03    0.10568E+00   -0.14447E-01  2232   0.268E+00    0.357E+00
DAV:   5    -0.397211948723E+03   -0.32183E-02   -0.34523E-02  2184   0.953E-01    0.206E+00
DAV:   6    -0.397212555035E+03   -0.60631E-03   -0.58151E-03  2384   0.350E-01    0.144E+00
DAV:   7    -0.397212953732E+03   -0.39870E-03   -0.17275E-03  2248   0.229E-01    0.136E+00
DAV:   8    -0.397212666734E+03    0.28700E-03   -0.79171E-04  2256   0.163E-01    0.263E-01
DAV:   9    -0.397212644949E+03    0.21785E-04   -0.19260E-04  1880   0.416E-02    0.139E-01
DAV:  10    -0.397212626242E+03    0.18707E-04   -0.43708E-05  1456   0.241E-02    0.772E-02
DAV:  11    -0.397212623608E+03    0.26345E-05   -0.62708E-05  1720   0.266E-02
   1 F= -.39721262E+03 E0= -.39721262E+03  d E =-.199355E-28
```

This is critic2's table, with the atoms in order of atomic number. Volumes are in bohr³, each of 0.14818 Å³. The last column has the valence electrons in each basin, and the columns cp, ncp and mult, which label the sites, aren't used. Nor are Pop and Lap, the sums of the whole density and its Laplacian, which the cusps spoil.

```
* Integrated atomic properties
# Integrable properties 1 to 4
# Id   cp   ncp   Name  Z   mult     Volume            Pop             Lap          electrons
  1    1    1      Cl   17  --   1.84337969E+02  1.71022333E+01 -7.71434277E-02  7.48761313E+00
  2    2    2      Cl   17  --   1.85006415E+02  1.73782516E+01 -7.67626036E-01  7.54617893E+00
  3    3    3      Cl   17  --   2.04059816E+02  1.70446341E+01  1.38140611E-02  7.45167769E+00
  4    4    4      Cl   17  --   1.93163996E+02  1.76382953E+01  5.70629867E-02  7.51398389E+00
  5    5    5      Cl   17  --   1.69033648E+02  1.73813521E+01 -5.24871478E-01  7.59272676E+00
  6    6    6      Cl   17  --   1.63052015E+02  1.73483876E+01 -4.50316259E-02  7.59855725E+00
  7    7    7      Cl   17  --   1.97020745E+02  1.72264098E+01 -3.96637964E-02  7.48375553E+00
  8    8    8      Cl   17  --   2.05768245E+02  1.76730789E+01  4.88362633E-02  7.46986317E+00
  9    9    9      Cl   17  --   2.03570794E+02  1.72788467E+01  1.50193553E-01  7.43368628E+00
  10   10   10     Cl   17  --   1.97136585E+02  1.83390749E+01  2.53631186E-01  7.52902813E+00
  11   11   11     Cl   17  --   1.73123761E+02  1.78244842E+01 -1.41143230E-01  7.57199190E+00
  12   12   12     Cl   17  --   2.08110146E+02  1.70990199E+01  3.03840351E-01  7.45509317E+00
  13   13   13     Cl   17  --   2.04781334E+02  1.85217571E+01 -2.55310466E-02  7.45296261E+00
  14   14   14     Cl   17  --   2.03153086E+02  1.73154820E+01 -3.39194984E-02  7.41673692E+00
  15   15   15     Cl   17  --   2.02669167E+02  1.71511072E+01 -7.95493337E-03  7.47640504E+00
  16   16   16     Cl   17  --   1.86548914E+02  1.77884983E+01  2.61882347E-02  7.57960393E+00
  17   17   17     Cl   17  --   2.03785663E+02  1.73759755E+01 -2.15116584E-03  7.46702045E+00
  18   18   18     Cl   17  --   1.84628274E+02  1.69763174E+01  2.61390671E-01  7.52713196E+00
  19   19   19     Cl   17  --   2.07195200E+02  1.74216308E+01 -1.28080777E-01  7.44620558E+00
  20   20   20     Cl   17  --   2.06694579E+02  1.70223544E+01 -4.16903170E-02  7.44322176E+00
  21   21   21     Cl   17  --   1.79210744E+02  1.69095695E+01  4.81614384E-03  7.51493898E+00
  22   22   22     Cl   17  --   2.05149407E+02  1.88705135E+01 -2.59315505E-02  7.47376452E+00
  23   23   23     Cl   17  --   2.08219032E+02  1.70460748E+01  1.94561090E-01  7.43563061E+00
  24   24   24     Cl   17  --   1.83556622E+02  1.74326575E+01  4.64314247E-01  7.59159608E+00
  25   25   25     Cl   17  --   1.80965226E+02  1.77722434E+01 -6.36466904E-02  7.54326748E+00
  26   26   26     Cl   17  --   2.07131169E+02  1.71502960E+01 -1.85368836E-01  7.47955637E+00
  27   27   27     Cl   17  --   2.03641930E+02  1.72214764E+01  1.13133420E-01  7.44611252E+00
  28   28   28     Cl   17  --   1.76964357E+02  1.83209701E+01 -8.26349455E-01  7.58474928E+00
  29   29   29     Nb   41  --   7.48550740E+01  3.91701543E+01  2.13198972E-01  1.05938908E+01
  30   30   30     Nb   41  --   7.47491467E+01  3.69331836E+01 -1.25758289E-02  1.05881564E+01
  31   31   31     Nb   41  --   7.49847034E+01  4.19469667E+01 -4.80758975E-01  1.05916408E+01
  32   32   32     Nb   41  --   7.47216746E+01  4.12254626E+01  3.61871669E-01  1.05846553E+01
  33   33   33     Nb   41  --   7.53836715E+01  3.69988477E+01 -1.28185103E-01  1.05984749E+01
  34   34   34     Ag   47  --   1.31049483E+02  4.49141851E+01  2.25966757E-02  1.83441708E+01
  35   35   35     Ag   47  --   1.29696489E+02  4.45653917E+01  3.01651484E-01  1.83361969E+01
  36   36   36     Ag   47  --   1.36305990E+02  4.49471265E+01  7.66522763E-01  1.83497547E+01
------------------------------------------------------------------------------------------------
  Sum                            6.19942507E+03  8.20332310E+02 -1.53586033E-11  3.18000000E+02
```

critic2 took 13.8 s, reading the grids included, with 16 threads (AMD EPYC).

The basins hold 318.000 of the cell's 318 valence electrons, and fill 918.66 of its 918.66 Å³. An atom's charge is the valence count that the calculation gives it, less the electrons N in its basin. Its radius is that of a sphere of the basin's volume.

| Site | Atoms | Fractional position | Valence | N | Charge (e) | Volume (Å³) | Radius (Å) |
| --- | --- | --- | --- | --- | --- | --- | --- |
| Nb1 | 1 | 0.810 0.495 0.308 | 13 | 10.594 | +2.406 | 11.09 | 1.38 |
| Nb2 | 1 | 0.295 0.017 0.072 | 13 | 10.588 | +2.412 | 11.08 | 1.38 |
| Nb3 | 1 | 0.800 0.618 0.880 | 13 | 10.592 | +2.408 | 11.11 | 1.38 |
| Nb4 | 1 | 0.324 0.901 0.534 | 13 | 10.585 | +2.415 | 11.07 | 1.38 |
| Nb5 | 1 | 0.817 0.314 0.720 | 13 | 10.598 | +2.402 | 11.17 | 1.39 |
| Ag1 | 1 | 0.287 0.162 0.336 | 19 | 18.344 | +0.656 | 19.42 | 1.67 |
| Ag2 | 1 | 0.807 0.962 0.335 | 19 | 18.336 | +0.664 | 19.22 | 1.66 |
| Ag3 | 1 | 0.802 0.278 0.102 | 19 | 18.350 | +0.650 | 20.20 | 1.69 |
| Cl1 | 1 | 0.975 0.719 0.301 | 7 | 7.488 | -0.488 | 27.32 | 1.87 |
| Cl2 | 1 | 0.408 0.267 0.075 | 7 | 7.546 | -0.546 | 27.42 | 1.87 |
| Cl3 | 1 | 0.151 0.792 0.086 | 7 | 7.452 | -0.452 | 30.24 | 1.93 |
| Cl4 | 1 | 0.586 0.945 0.157 | 7 | 7.514 | -0.514 | 28.62 | 1.90 |
| Cl5 | 1 | 0.678 0.247 0.297 | 7 | 7.593 | -0.593 | 25.05 | 1.82 |
| Cl6 | 1 | 0.097 0.068 0.207 | 7 | 7.599 | -0.599 | 24.16 | 1.79 |
| Cl7 | 1 | 0.093 0.498 0.941 | 7 | 7.484 | -0.484 | 29.20 | 1.91 |
| Cl8 | 1 | 0.519 0.432 0.662 | 7 | 7.470 | -0.470 | 30.49 | 1.94 |
| Cl9 | 1 | 0.963 0.836 0.867 | 7 | 7.434 | -0.434 | 30.17 | 1.93 |
| Cl10 | 1 | 0.480 0.132 0.513 | 7 | 7.529 | -0.529 | 29.21 | 1.91 |
| Cl11 | 1 | 0.007 0.028 0.466 | 7 | 7.572 | -0.572 | 25.65 | 1.83 |
| Cl12 | 1 | 0.181 0.935 0.664 | 7 | 7.455 | -0.455 | 30.84 | 1.95 |
| Cl13 | 1 | 0.631 0.618 0.009 | 7 | 7.453 | -0.453 | 30.35 | 1.93 |
| Cl14 | 1 | 0.987 0.317 0.593 | 7 | 7.417 | -0.417 | 30.10 | 1.93 |
| Cl15 | 1 | 0.116 0.237 0.797 | 7 | 7.476 | -0.476 | 30.03 | 1.93 |
| Cl16 | 1 | 0.959 0.569 0.737 | 7 | 7.580 | -0.580 | 27.64 | 1.88 |
| Cl17 | 1 | 0.520 0.580 0.229 | 7 | 7.467 | -0.467 | 30.20 | 1.93 |
| Cl18 | 1 | 0.117 0.393 0.381 | 7 | 7.527 | -0.527 | 27.36 | 1.87 |
| Cl19 | 1 | 0.642 0.506 0.436 | 7 | 7.446 | -0.446 | 30.70 | 1.94 |
| Cl20 | 1 | 0.461 0.999 0.945 | 7 | 7.443 | -0.443 | 30.63 | 1.94 |
| Cl21 | 1 | 0.982 0.114 0.002 | 7 | 7.515 | -0.515 | 26.56 | 1.85 |
| Cl22 | 1 | 0.502 0.701 0.804 | 7 | 7.474 | -0.474 | 30.40 | 1.94 |
| Cl23 | 1 | 0.663 0.094 0.734 | 7 | 7.436 | -0.436 | 30.85 | 1.95 |
| Cl24 | 1 | 0.655 0.365 0.865 | 7 | 7.592 | -0.592 | 27.20 | 1.87 |
| Cl25 | 1 | 0.003 0.459 0.176 | 7 | 7.543 | -0.543 | 26.82 | 1.86 |
| Cl26 | 1 | 0.152 0.685 0.522 | 7 | 7.480 | -0.480 | 30.69 | 1.94 |
| Cl27 | 1 | 0.633 0.796 0.582 | 7 | 7.446 | -0.446 | 30.18 | 1.93 |
| Cl28 | 1 | 0.431 0.881 0.379 | 7 | 7.585 | -0.585 | 26.22 | 1.84 |

For an error bar the charges were found again in r²SCAN with lighter settings: 500 eV, a 2×2×1 mesh, a grid of 80×120×192 points and no rVV10.

```
* Integrated atomic properties
# Integrable properties 1 to 4
# Id   cp   ncp   Name  Z   mult     Volume            Pop             Lap          electrons
  1    1    1      Cl   17  --   1.84291887E+02  1.82900033E+01  2.19181219E-01  7.48796372E+00
  2    2    2      Cl   17  --   1.85376696E+02  1.70690644E+01 -5.52300042E-01  7.54891798E+00
  3    3    3      Cl   17  --   2.03991593E+02  1.72897583E+01 -3.84295235E-01  7.45177098E+00
  4    4    4      Cl   17  --   1.93280147E+02  1.71975260E+01 -1.58667121E-01  7.51554405E+00
  5    5    5      Cl   17  --   1.68971547E+02  1.74253007E+01 -4.35055647E-01  7.59340417E+00
  6    6    6      Cl   17  --   1.62794554E+02  1.78747338E+01 -6.99697640E-02  7.59816188E+00
  7    7    7      Cl   17  --   1.97211949E+02  1.69088287E+01  6.77723741E-01  7.48526289E+00
  8    8    8      Cl   17  --   2.05985696E+02  1.71447290E+01  5.15687365E-02  7.47133096E+00
  9    9    9      Cl   17  --   2.03541402E+02  1.69616626E+01 -1.83885072E-01  7.43382468E+00
  10   10   10     Cl   17  --   1.97009189E+02  1.68678452E+01 -9.71314345E-03  7.52943570E+00
  11   11   11     Cl   17  --   1.73394770E+02  1.66966717E+01 -1.25590993E-01  7.57583370E+00
  12   12   12     Cl   17  --   2.07796859E+02  1.66608839E+01  4.91352059E-02  7.45440843E+00
  13   13   13     Cl   17  --   2.04531213E+02  1.69212202E+01  1.93517179E-01  7.45269861E+00
  14   14   14     Cl   17  --   2.02774770E+02  2.01985027E+01  2.68692464E-01  7.41579682E+00
  15   15   15     Cl   17  --   2.02862257E+02  1.72223568E+01 -1.46152814E-01  7.47781474E+00
  16   16   16     Cl   17  --   1.86350451E+02  1.68574767E+01  3.49321768E-01  7.57900056E+00
  17   17   17     Cl   17  --   2.03983800E+02  1.69829036E+01 -3.47173148E-02  7.46838265E+00
  18   18   18     Cl   17  --   1.84824690E+02  1.74757905E+01 -3.43371310E-01  7.53007306E+00
  19   19   19     Cl   17  --   2.06916929E+02  1.68412456E+01 -1.02491722E-01  7.44589646E+00
  20   20   20     Cl   17  --   2.06532241E+02  1.73682937E+01 -4.52252556E-02  7.44330163E+00
  21   21   21     Cl   17  --   1.79283711E+02  1.67583528E+01  2.95902927E-02  7.51777237E+00
  22   22   22     Cl   17  --   2.05354768E+02  1.71709439E+01 -4.19102696E-01  7.47524909E+00
  23   23   23     Cl   17  --   2.08195993E+02  1.83540226E+01 -1.19548624E-01  7.43571852E+00
  24   24   24     Cl   17  --   1.83239640E+02  1.74698056E+01  8.90498918E-01  7.59067990E+00
  25   25   25     Cl   17  --   1.80701812E+02  1.80239689E+01  1.76544469E-01  7.54367463E+00
  26   26   26     Cl   17  --   2.07182868E+02  1.81196771E+01 -6.87397121E-02  7.48060572E+00
  27   27   27     Cl   17  --   2.03860547E+02  1.66817917E+01  1.22907826E-01  7.44742338E+00
  28   28   28     Cl   17  --   1.76809185E+02  1.69989508E+01  4.06893621E-02  7.58478120E+00
  29   29   29     Nb   41  --   7.49063929E+01  3.71893768E+01 -1.04506635E-02  1.05897201E+01
  30   30   30     Nb   41  --   7.47565306E+01  3.73002122E+01  4.63144382E-01  1.05834321E+01
  31   31   31     Nb   41  --   7.50496553E+01  4.75396502E+01 -1.23021314E+00  1.05894253E+01
  32   32   32     Nb   41  --   7.47475807E+01  3.70284591E+01  8.05206927E-02  1.05805100E+01
  33   33   33     Nb   41  --   7.54829146E+01  3.70274384E+01 -1.76923161E-01  1.05967178E+01
  34   34   34     Ag   47  --   1.31256206E+02  4.42622214E+01  4.47932718E-01  1.83433954E+01
  35   35   35     Ag   47  --   1.29898095E+02  4.40543194E+01 -2.49541967E-02  1.83350519E+01
  36   36   36     Ag   47  --   1.36276533E+02  4.43505353E+01  5.80398650E-01  1.83470119E+01
------------------------------------------------------------------------------------------------
  Sum                            6.19942507E+03  8.14584524E+02 -2.93831626E-12  3.17999993E+02
```

critic2 took 7.0 s, reading the grids included, with 16 threads (AMD EPYC).

Then they were found with those settings in the hybrid HSE06.

```
       N       E                     dE             d eps       ncg     rms          rms(c)
DAV:   1    -0.177927072011E+03   -0.17793E+03   -0.68120E+00  1928   0.141E+01    0.289E+01
DAV:   2    -0.177943546889E+03   -0.16475E-01   -0.76157E-01  2188   0.375E+00    0.220E+01
DAV:   3    -0.177937024648E+03    0.65222E-02   -0.13906E-01  2500   0.171E+00    0.146E+01
DAV:   4    -0.177944839731E+03   -0.78151E-02   -0.35305E-02  2116   0.972E-01    0.946E+00
DAV:   5    -0.177943802691E+03    0.10370E-02   -0.38943E-03  1276   0.421E-01    0.664E+00
DAV:   6    -0.177944776740E+03   -0.97405E-03   -0.94437E-03  1568   0.265E-01    0.468E+00
DAV:   7    -0.177945904686E+03   -0.11279E-02   -0.14632E-03   880   0.185E-01    0.334E+00
DAV:   8    -0.177946444141E+03   -0.53945E-03   -0.69523E-04   804   0.183E-01    0.245E+00
DAV:   9    -0.177946784210E+03   -0.34007E-03   -0.54097E-04   792   0.156E-01    0.180E+00
DAV:  10    -0.177947041848E+03   -0.25764E-03   -0.80845E-04   840   0.147E-01    0.112E+00
DAV:  11    -0.177947216400E+03   -0.17455E-03   -0.30856E-04   768   0.114E-01    0.808E-01
DAV:  12    -0.177947330248E+03   -0.11385E-03   -0.24217E-04   768   0.107E-01    0.592E-01
DAV:  13    -0.177947403955E+03   -0.73706E-04   -0.18979E-04   768   0.925E-02    0.426E-01
DAV:  14    -0.177947453670E+03   -0.49716E-04   -0.14798E-04   768   0.819E-02
   1 F= -.17794745E+03 E0= -.17794745E+03  d E =-.498183E-16
```

```
* Integrated atomic properties
# Integrable properties 1 to 4
# Id   cp   ncp   Name  Z   mult     Volume            Pop             Lap          electrons
  1    1    1      Cl   17  --   1.84264755E+02  1.82959295E+01  2.29477089E-01  7.49373362E+00
  2    2    2      Cl   17  --   1.85561249E+02  1.70766880E+01 -4.75049230E-01  7.55653138E+00
  3    3    3      Cl   17  --   2.04038095E+02  1.72990871E+01 -3.70744378E-01  7.46121905E+00
  4    4    4      Cl   17  --   1.93528944E+02  1.72060213E+01 -1.57349635E-01  7.52400403E+00
  5    5    5      Cl   17  --   1.69101712E+02  1.74299195E+01 -4.59639525E-01  7.59769876E+00
  6    6    6      Cl   17  --   1.62877029E+02  1.78801233E+01 -6.95049592E-02  7.60321955E+00
  7    7    7      Cl   17  --   1.97428378E+02  1.69202047E+01  6.97190531E-01  7.49708015E+00
  8    8    8      Cl   17  --   2.06120827E+02  1.71565125E+01  5.25188724E-02  7.48346936E+00
  9    9    9      Cl   17  --   2.03605175E+02  1.69723689E+01 -2.16652689E-01  7.44479657E+00
  10   10   10     Cl   17  --   1.97210992E+02  1.68783205E+01 -3.52214312E-02  7.53964162E+00
  11   11   11     Cl   17  --   1.73446934E+02  1.67035475E+01 -1.17827105E-01  7.58225343E+00
  12   12   12     Cl   17  --   2.07882345E+02  1.66718137E+01  4.39032329E-02  7.46505789E+00
  13   13   13     Cl   17  --   2.04785456E+02  1.69322546E+01  2.16882973E-01  7.46415177E+00
  14   14   14     Cl   17  --   2.02867600E+02  2.02091396E+01  2.75660543E-01  7.42656875E+00
  15   15   15     Cl   17  --   2.02997356E+02  1.72342746E+01 -1.48389735E-01  7.49003095E+00
  16   16   16     Cl   17  --   1.86157096E+02  1.68639676E+01  3.16319053E-01  7.58588740E+00
  17   17   17     Cl   17  --   2.04087010E+02  1.69905544E+01 -4.52730285E-02  7.47625316E+00
  18   18   18     Cl   17  --   1.84832763E+02  1.74825014E+01 -3.40813378E-01  7.53670831E+00
  19   19   19     Cl   17  --   2.06962657E+02  1.68484324E+01 -8.23337121E-02  7.45324413E+00
  20   20   20     Cl   17  --   2.06578919E+02  1.73770201E+01 -3.34024398E-02  7.45211518E+00
  21   21   21     Cl   17  --   1.79287831E+02  1.67662840E+01  4.95604249E-02  7.52557253E+00
  22   22   22     Cl   17  --   2.05459055E+02  1.71819800E+01 -4.38079862E-01  7.48670555E+00
  23   23   23     Cl   17  --   2.08311513E+02  1.83648858E+01 -1.16657443E-01  7.44682238E+00
  24   24   24     Cl   17  --   1.83165928E+02  1.74762491E+01  8.88097929E-01  7.59753264E+00
  25   25   25     Cl   17  --   1.80784019E+02  1.80307292E+01  1.64018243E-01  7.55042409E+00
  26   26   26     Cl   17  --   2.07365377E+02  1.81313636E+01 -6.87773375E-02  7.49218685E+00
  27   27   27     Cl   17  --   2.04013685E+02  1.66924912E+01  1.12997706E-01  7.45787828E+00
  28   28   28     Cl   17  --   1.76914845E+02  1.70052742E+01  5.15113025E-02  7.59065210E+00
  29   29   29     Nb   41  --   7.45123384E+01  3.71268755E+01 -2.91654384E-03  1.05269899E+01
  30   30   30     Nb   41  --   7.44085492E+01  3.72412194E+01  4.86849961E-01  1.05243179E+01
  31   31   31     Nb   41  --   7.47935478E+01  4.74869605E+01 -1.21077386E+00  1.05369280E+01
  32   32   32     Nb   41  --   7.44327575E+01  3.69723242E+01  8.30762098E-02  1.05244537E+01
  33   33   33     Nb   41  --   7.52370386E+01  3.69756673E+01 -1.87946916E-01  1.05451514E+01
  34   34   34     Ag   47  --   1.30927820E+02  4.42745380E+01  4.59654588E-01  1.83551201E+01
  35   35   35     Ag   47  --   1.29719627E+02  4.40699738E+01 -1.52357344E-02  1.83499948E+01
  36   36   36     Ag   47  --   1.35755846E+02  4.43593944E+01  4.64870289E-01  1.83555977E+01
------------------------------------------------------------------------------------------------
  Sum                            6.19942507E+03  8.14584892E+02 -5.78798121E-12  3.17999993E+02
```

The error bar is the root of the sum of the squares of the two changes in each element's mean. It covers the settings and the choice between these two functionals, and not the choice of how to divide space.

| Element | First run (e) | Lighter settings (e) | HSE06 (e) | ± |
| --- | --- | --- | --- | --- |
| Nb | +2.409 | +2.412 | +2.468 | 0.056 |
| Ag | +0.657 | +0.658 | +0.646 | 0.012 |
| Cl | -0.500 | -0.501 | -0.510 | 0.009 |

Hirshfeld's rule divides space otherwise. It shares the density at each point among the atoms in proportion to their free, neutral densities, and usually gives smaller charges. Here it was applied to the smooth valence density of the first run.

```
* Integrated atomic properties
# Integrable properties 1 to 4
# Id   cp   ncp   Name  Z   mult     Volume            Pop             Lap          electrons
  1    1    1      Cl   17  --   1.60870400E+02  1.67277500E+01 -6.16723868E-01  7.11719309E+00
  2    2    2      Cl   17  --   1.61091973E+02  1.69969733E+01 -6.33384890E-01  7.16863524E+00
  3    3    3      Cl   17  --   1.82154140E+02  1.67112162E+01 -5.82986339E-01  7.12172588E+00
  4    4    4      Cl   17  --   1.67585835E+02  1.72667289E+01 -7.04928442E-01  7.14597706E+00
  5    5    5      Cl   17  --   1.41795209E+02  1.69513134E+01 -7.67732142E-01  7.16668983E+00
  6    6    6      Cl   17  --   1.38734285E+02  1.69295884E+01 -7.36236632E-01  7.18362047E+00
  7    7    7      Cl   17  --   1.76042613E+02  1.68889100E+01 -6.15523998E-01  7.14963039E+00
  8    8    8      Cl   17  --   1.84601002E+02  1.73437178E+01 -5.94704771E-01  7.14385786E+00
  9    9    9      Cl   17  --   1.81918166E+02  1.69405679E+01 -5.88192722E-01  7.09897864E+00
  10   10   10     Cl   17  --   1.73428383E+02  1.79774695E+01 -6.80077325E-01  7.17081791E+00
  11   11   11     Cl   17  --   1.50455337E+02  1.74293449E+01 -6.78723106E-01  7.18062097E+00
  12   12   12     Cl   17  --   1.85277921E+02  1.67614020E+01 -5.93243630E-01  7.12095895E+00
  13   13   13     Cl   17  --   1.81335084E+02  1.81722198E+01 -6.39106014E-01  7.10701236E+00
  14   14   14     Cl   17  --   1.82163585E+02  1.69823180E+01 -5.67823833E-01  7.08719281E+00
  15   15   15     Cl   17  --   1.81702180E+02  1.68227012E+01 -5.88792769E-01  7.15133424E+00
  16   16   16     Cl   17  --   1.63366091E+02  1.73542050E+01 -8.48877817E-01  7.14955824E+00
  17   17   17     Cl   17  --   1.81508739E+02  1.70406375E+01 -6.03914385E-01  7.13510043E+00
  18   18   18     Cl   17  --   1.61963230E+02  1.66037474E+01 -6.20636965E-01  7.15835012E+00
  19   19   19     Cl   17  --   1.85165895E+02  1.70863270E+01 -5.90619535E-01  7.11437250E+00
  20   20   20     Cl   17  --   1.84429237E+02  1.66844915E+01 -5.91666067E-01  7.10887885E+00
  21   21   21     Cl   17  --   1.58273431E+02  1.65377436E+01 -6.11947743E-01  7.14693912E+00
  22   22   22     Cl   17  --   1.83383039E+02  1.85401552E+01 -6.09048285E-01  7.14674894E+00
  23   23   23     Cl   17  --   1.85651340E+02  1.67064903E+01 -5.89202851E-01  7.09962050E+00
  24   24   24     Cl   17  --   1.59872930E+02  1.69947284E+01 -8.61862803E-01  7.15785465E+00
  25   25   25     Cl   17  --   1.59140031E+02  1.73981049E+01 -6.08866138E-01  7.17286112E+00
  26   26   26     Cl   17  --   1.84203904E+02  1.68173734E+01 -5.96185576E-01  7.14996623E+00
  27   27   27     Cl   17  --   1.81887557E+02  1.68855211E+01 -5.92295153E-01  7.11368167E+00
  28   28   28     Cl   17  --   1.52233690E+02  1.79153779E+01 -6.98659498E-01  7.18285332E+00
  29   29   29     Nb   41  --   1.80138741E+02  4.09437504E+01  3.24157431E+00  1.23493389E+01
  30   30   30     Nb   41  --   1.79861012E+02  3.87101611E+01  3.23286343E+00  1.23470226E+01
  31   31   31     Nb   41  --   1.82893379E+02  4.37186661E+01  3.23994602E+00  1.23453085E+01
  32   32   32     Nb   41  --   1.80864978E+02  4.30090674E+01  3.26570979E+00  1.23501650E+01
  33   33   33     Nb   41  --   1.86104097E+02  3.87635727E+01  3.20446873E+00  1.23452418E+01
  34   34   34     Ag   47  --   1.64463370E+02  4.53491778E+01  6.15747768E-01  1.87753862E+01
  35   35   35     Ag   47  --   1.64540203E+02  4.49998365E+01  6.22594277E-01  1.87666726E+01
  36   36   36     Ag   47  --   1.70324062E+02  4.53709535E+01  5.89058975E-01  1.87698334E+01
------------------------------------------------------------------------------------------------
  Sum                            6.19942507E+03  8.20332310E+02  4.13543755E-10  3.18000000E+02
```

critic2 took 17.8 s, reading the grids included, with 16 threads (AMD EPYC).

| Element | Valence | Mean N | Hirshfeld charge (e) | Bader charge (e) |
| --- | --- | --- | --- | --- |
| Nb | 13 | 12.347 | +0.653 | +2.409 |
| Ag | 19 | 18.771 | +0.229 | +0.657 |
| Cl | 7 | 7.141 | -0.141 | -0.500 |

The nominal charges are oxidation states that were assumed with the composition, and not calculated, so they need not be this structure's. Against them the mean Bader charges are Nb +2.41 for +5 (48%), Ag +0.66 for +1 (66%) and Cl -0.50 for -1 (50%).

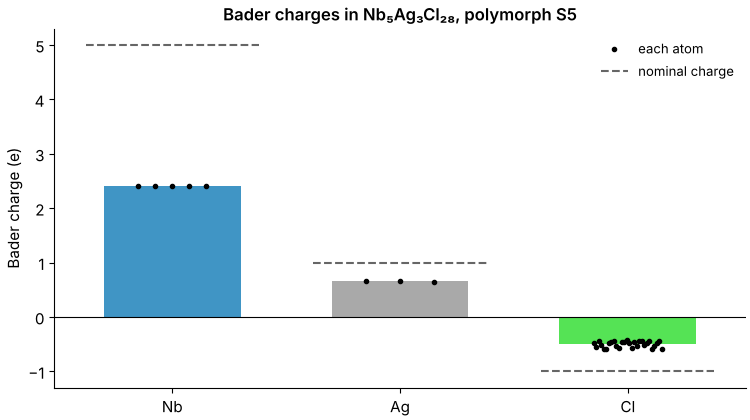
The Bader charge of each atom (dots) and each element's mean (bars), with the assumed nominal charges (dashed).

Neighbours are pairs with no third atom in the sphere that they span, and within 1.2 times either atom's nearest distance, with each distance scaled by the two covalent radii. A contact with under a fifth of the density of the densest one between the same elements is left out, as is one whose line dips twice. Along each pair's straight line the density of all electrons was interpolated, and its least value found. That lies close to the bond critical point of an unbent bond. It is low where closed shells touch, and higher where electrons are shared. Its place divides the distance into two radii.

| Pair | Distance (Å) | In the cell | Least density (e/Å³) | First radius (Å) | Second radius (Å) |
| --- | --- | --- | --- | --- | --- |
| Nb5–Cl14 | 2.255 | 1 | 0.777 | 1.10 | 1.15 |
| Nb5–Cl23 | 2.265 | 1 | 0.758 | 1.11 | 1.16 |
| Nb3–Cl9 | 2.266 | 1 | 0.757 | 1.11 | 1.16 |
| Nb2–Cl20 | 2.275 | 1 | 0.744 | 1.11 | 1.16 |
| Nb4–Cl27 | 2.277 | 1 | 0.740 | 1.12 | 1.16 |
| Nb3–Cl13 | 2.279 | 1 | 0.739 | 1.12 | 1.16 |
| Nb4–Cl12 | 2.281 | 1 | 0.735 | 1.12 | 1.16 |
| Nb1–Cl19 | 2.286 | 1 | 0.726 | 1.12 | 1.17 |
| Nb2–Cl3 | 2.287 | 1 | 0.728 | 1.12 | 1.17 |
| Nb1–Cl17 | 2.301 | 1 | 0.704 | 1.13 | 1.17 |
| Nb4–Cl26 | 2.312 | 1 | 0.689 | 1.13 | 1.18 |
| Nb5–Cl8 | 2.313 | 1 | 0.686 | 1.13 | 1.18 |
| Nb3–Cl22 | 2.315 | 1 | 0.684 | 1.13 | 1.18 |
| Nb5–Cl15 | 2.317 | 1 | 0.680 | 1.14 | 1.18 |
| Nb3–Cl7 | 2.322 | 1 | 0.675 | 1.14 | 1.18 |
| Nb1–Cl1 | 2.328 | 1 | 0.661 | 1.12 | 1.21 |
| Nb2–Cl4 | 2.333 | 1 | 0.655 | 1.14 | 1.19 |
| Nb4–Cl10 | 2.363 | 1 | 0.621 | 1.13 | 1.23 |
| Nb2–Cl21 | 2.393 | 1 | 0.581 | 1.15 | 1.24 |
| Nb1–Cl18 | 2.400 | 1 | 0.567 | 1.15 | 1.25 |
| Nb2–Cl2 | 2.437 | 1 | 0.530 | 1.17 | 1.27 |
| Nb1–Cl25 | 2.450 | 1 | 0.516 | 1.18 | 1.27 |
| Nb1–Cl5 | 2.486 | 1 | 0.468 | 1.19 | 1.29 |
| Nb4–Cl11 | 2.499 | 1 | 0.461 | 1.20 | 1.30 |
| Nb2–Cl6 | 2.536 | 1 | 0.422 | 1.22 | 1.32 |
| Nb4–Cl28 | 2.542 | 1 | 0.423 | 1.22 | 1.32 |
| Nb3–Cl16 | 2.547 | 1 | 0.417 | 1.22 | 1.32 |
| Nb3–Cl24 | 2.564 | 1 | 0.402 | 1.23 | 1.33 |
| Nb5–Cl16 | 2.581 | 1 | 0.386 | 1.24 | 1.34 |
| Nb5–Cl24 | 2.588 | 1 | 0.380 | 1.24 | 1.35 |
| Ag3–Cl25 | 2.491 | 1 | 0.396 | 1.22 | 1.27 |
| Ag3–Cl2 | 2.520 | 1 | 0.372 | 1.23 | 1.29 |
| Ag2–Cl11 | 2.557 | 1 | 0.344 | 1.25 | 1.30 |
| Ag1–Cl18 | 2.560 | 1 | 0.341 | 1.25 | 1.31 |
| Ag3–Cl21 | 2.562 | 1 | 0.339 | 1.26 | 1.31 |
| Ag2–Cl28 | 2.564 | 1 | 0.342 | 1.26 | 1.31 |
| Ag1–Cl6 | 2.591 | 1 | 0.321 | 1.27 | 1.32 |
| Ag2–Cl1 | 2.601 | 1 | 0.310 | 1.27 | 1.33 |
| Ag1–Cl5 | 2.639 | 1 | 0.289 | 1.29 | 1.35 |
| Ag2–Cl5 | 2.778 | 1 | 0.214 | 1.36 | 1.42 |
| Ag1–Cl28 | 2.792 | 1 | 0.216 | 1.37 | 1.42 |
| Ag2–Cl6 | 2.811 | 1 | 0.199 | 1.38 | 1.43 |
| Ag1–Cl11 | 2.880 | 1 | 0.181 | 1.41 | 1.47 |
| Ag1–Cl10 | 3.033 | 1 | 0.131 | 1.49 | 1.55 |
| Nb4–Ag1 | 3.758 | 1 | 0.076 | 1.99 | 1.77 |
| Ag1–Ag2 | 3.549 | 1 | 0.064 | 1.77 | 1.77 |

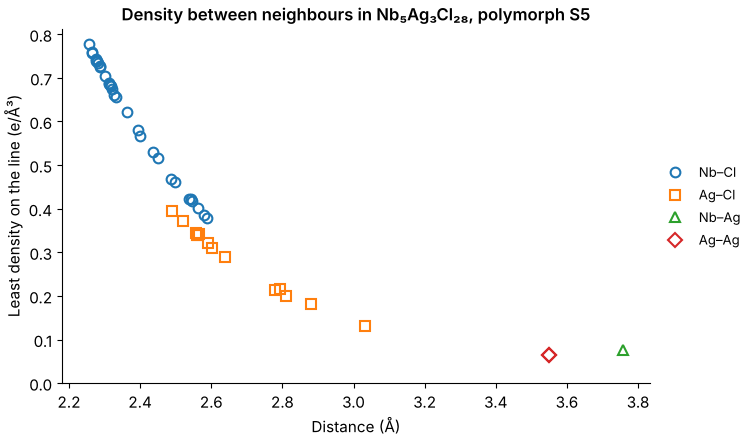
The least electron density on the straight line between each pair of neighbours, against their distance.

This is the density in e/Å³ along the densest contact of each pair of elements, against the share of the way from the first atom to the second.

| Share | Nb–Cl, 2.26 Å | Ag–Cl, 2.49 Å | Nb–Ag, 3.76 Å | Ag–Ag, 3.55 Å |
| --- | --- | --- | --- | --- |
| 0.15 | 22.6 | 18.7 | 4.71 | 9.41 |
| 0.20 | 7.71 | 11.4 | 1.86 | 3.23 |
| 0.25 | 4.82 | 5.54 | 0.639 | 1.1 |
| 0.30 | 2.95 | 2.5 | 0.255 | 0.425 |
| 0.35 | 1.74 | 1.18 | 0.144 | 0.194 |
| 0.40 | 1.1 | 0.632 | 0.105 | 0.107 |
| 0.45 | 0.826 | 0.429 | 0.0869 | 0.0726 |
| 0.50 | 0.781 | 0.399 | 0.0775 | 0.0638 |
| 0.55 | 0.879 | 0.476 | 0.0769 | 0.0723 |
| 0.60 | 1.08 | 0.649 | 0.093 | 0.106 |
| 0.65 | 1.38 | 0.93 | 0.148 | 0.192 |
| 0.70 | 1.74 | 1.33 | 0.307 | 0.418 |
| 0.75 | 2.08 | 1.77 | 0.808 | 1.09 |
| 0.80 | 2.82 | 2.27 | 2.48 | 3.21 |
| 0.85 | 8.65 | 5.37 | 7.93 | 9.41 |

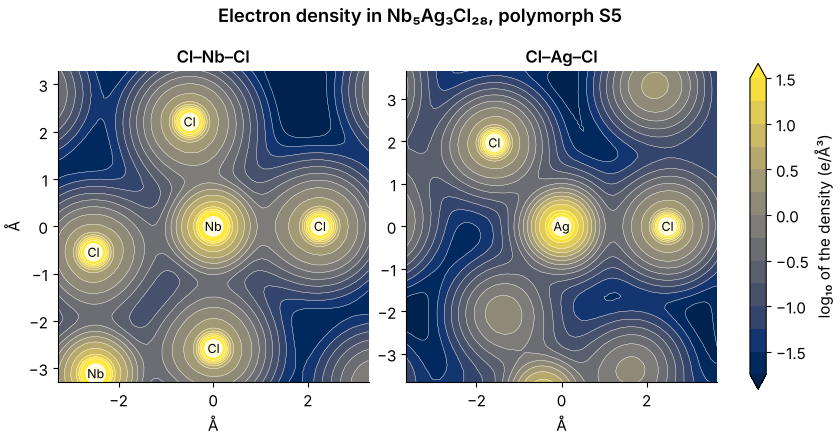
The density of all electrons in planes through Cl–Nb–Cl and Cl–Ag–Cl, with contours a quarter of a decade apart. Atoms within 0.35 Å of a plane are labelled.

The electron localisation function, ELF, is near 1 where electrons pair, 0.5 in a uniform gas, and near 0 between closed shells. It was found from the smooth valence orbitals on a grid of 40×56×96 points, so it is only qualitative near a nucleus, and means nothing inside the cores. These are its values along the same lines.

| Share | Nb–Cl | Ag–Cl | Nb–Ag | Ag–Ag |
| --- | --- | --- | --- | --- |
| 0.25 | 0.83 | 0.59 | 0.31 | 0.40 |
| 0.30 | 0.77 | 0.49 | 0.09 | 0.25 |
| 0.35 | 0.59 | 0.32 | 0.05 | 0.15 |
| 0.40 | 0.38 | 0.17 | 0.06 | 0.09 |
| 0.45 | 0.31 | 0.12 | 0.06 | 0.05 |
| 0.50 | 0.42 | 0.20 | 0.05 | 0.04 |
| 0.55 | 0.62 | 0.45 | 0.05 | 0.05 |
| 0.60 | 0.77 | 0.72 | 0.05 | 0.08 |
| 0.65 | 0.83 | 0.84 | 0.09 | 0.14 |
| 0.70 | 0.82 | 0.87 | 0.18 | 0.24 |
| 0.75 | 0.77 | 0.85 | 0.33 | 0.39 |

| Pair | Mean ELF where the density is least |
| --- | --- |
| Nb–Cl | 0.33 |
| Ag–Cl | 0.13 |
| Nb–Ag | 0.05 |
| Ag–Ag | 0.04 |

Its maxima above 0.6 that lie over 0.45 Å from every nucleus mark bonding pairs, lone pairs, or the closed outer shell of an anion or a cation. One this close to a heavy atom can lie inside its core. In a void with almost no density the function is unreliable. Those over 0.5 Å beyond the nearest atom's covalent radius aren't listed. This is the highest beside each site.

| Nearest site | ELF | Fractional position | Distance (Å) | Next nearest | Its distance (Å) |
| --- | --- | --- | --- | --- | --- |
| Cl24 | 0.91 | 0.525 0.375 0.865 | 0.82 | Nb3 | 2.89 |
| Cl16 | 0.91 | 0.925 0.625 0.698 | 0.79 | Cl27 | 2.95 |
| Cl28 | 0.91 | 0.375 0.821 0.354 | 0.79 | Cl1 | 2.85 |
| Cl25 | 0.91 | 0.125 0.446 0.177 | 0.78 | Ag3 | 2.90 |
| Cl1 | 0.91 | 0.100 0.714 0.302 | 0.79 | Nb1 | 2.74 |
| Cl11 | 0.91 | 0.000 0.107 0.479 | 0.78 | Cl14 | 2.78 |
| Cl2 | 0.90 | 0.350 0.321 0.042 | 0.78 | Cl7 | 2.70 |
| Cl18 | 0.90 | 0.100 0.375 0.427 | 0.74 | Cl14 | 2.70 |
| Cl14 | 0.90 | 0.100 0.286 0.594 | 0.77 | Nb5 | 2.69 |
| Cl21 | 0.90 | 0.000 0.161 0.958 | 0.78 | Cl15 | 2.66 |
| Cl13 | 0.90 | 0.525 0.661 0.010 | 0.78 | Nb3 | 2.73 |
| Cl5 | 0.90 | 0.675 0.232 0.250 | 0.77 | Ag3 | 2.45 |
| Cl9 | 0.90 | 0.075 0.839 0.885 | 0.76 | Nb3 | 2.70 |
| Cl23 | 0.90 | 0.550 0.089 0.719 | 0.75 | Nb5 | 2.69 |
| Cl19 | 0.90 | 0.700 0.482 0.479 | 0.78 | Nb1 | 2.77 |
| Cl8 | 0.90 | 0.450 0.482 0.688 | 0.77 | Nb5 | 2.81 |
| Cl6 | 0.90 | 0.025 0.125 0.188 | 0.74 | Ag3 | 2.33 |
| Cl15 | 0.90 | 0.175 0.268 0.833 | 0.76 | Nb5 | 2.89 |
| Cl7 | 0.90 | 0.150 0.429 0.927 | 0.79 | Cl15 | 2.86 |
| Cl26 | 0.90 | 0.100 0.661 0.479 | 0.80 | Nb4 | 2.85 |
| Cl22 | 0.90 | 0.450 0.661 0.771 | 0.75 | Nb3 | 2.80 |
| Cl27 | 0.90 | 0.725 0.839 0.594 | 0.74 | Nb4 | 2.74 |
| Cl3 | 0.90 | 0.025 0.786 0.083 | 0.80 | Nb2 | 2.75 |
| Cl20 | 0.90 | 0.450 0.054 0.906 | 0.76 | Nb2 | 2.77 |
| Cl10 | 0.90 | 0.600 0.143 0.510 | 0.77 | Nb4 | 2.85 |
| Cl17 | 0.90 | 0.475 0.554 0.188 | 0.78 | Nb1 | 2.85 |
| Cl12 | 0.90 | 0.075 0.893 0.677 | 0.79 | Nb4 | 2.73 |
| Cl4 | 0.90 | 0.650 0.875 0.146 | 0.81 | Nb2 | 2.79 |
| Nb5 | 0.88 | 0.775 0.321 0.750 | 0.55 | Cl24 | 2.04 |
| Nb4 | 0.88 | 0.350 0.893 0.500 | 0.57 | Cl28 | 1.98 |
| Nb2 | 0.87 | 0.250 0.018 0.104 | 0.58 | Cl6 | 1.97 |
| Nb3 | 0.87 | 0.750 0.571 0.885 | 0.54 | Cl24 | 2.07 |
| Nb1 | 0.86 | 0.750 0.446 0.312 | 0.59 | Cl5 | 1.96 |
| Ag2 | 0.62 | 0.850 0.964 0.365 | 0.55 | Cl11 | 2.03 |
| Ag1 | 0.62 | 0.250 0.214 0.333 | 0.54 | Cl18 | 2.06 |
| Ag3 | 0.62 | 0.850 0.321 0.104 | 0.51 | Cl25 | 2.04 |

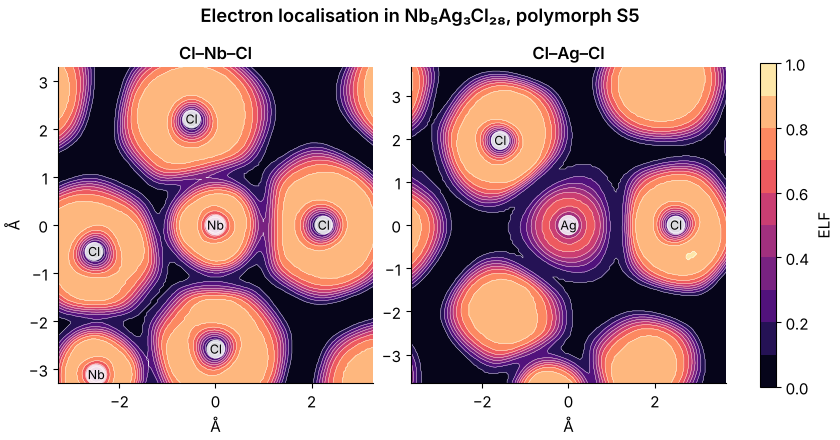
The electron localisation function of the valence electrons in planes through Cl–Nb–Cl and Cl–Ag–Cl. Atoms within 0.35 Å of a plane are labelled, and values inside their cores mean nothing. Any specks or ragged edges where the density is low are numerical noise.

VASP averages an electron's electrostatic energy in the smooth density over a small sphere round each nucleus. Between atoms of one element, a lower energy tends to bind the core electrons more tightly. It isn't a core level, which also feels exchange and correlation, and the true shape of the atom's own shells inside its sphere. So calculated core levels can split by more or less. These are VASP's values in eV, with the atoms in order of atomic number.

```
 average (electrostatic) potential at core
       1-151.5506       2-151.1445       3-151.3414       4-151.3411       5-151.3407
       6-151.1627       7-151.0377       8-150.9931       9-151.5973      10-150.8592
      11-150.9155      12-151.2949      13-151.5522      14-151.5415      15-150.9750
      16-151.3117      17-151.2104      18-151.1117      19-151.3210      20-151.5318
      21-151.2782      22-151.0542      23-151.5324      24-151.2915      25-151.0234
      26-150.9808      27-151.2778      28-150.9658      29-114.8564      30-114.9397
      31-114.8800      32-114.7065      33-114.7907      34 -95.4994      35 -95.6770
      36 -95.5795
```

| Site | Energy at the core (eV) | Below the element's mean (eV) | Madelung potential of the Bader charges (V) | Of the nominal charges (V) |
| --- | --- | --- | --- | --- |
| Nb1 | -114.856 | +0.02 | -17.43 | -35.78 |
| Nb2 | -114.940 | +0.11 | -17.26 | -35.43 |
| Nb3 | -114.880 | +0.05 | -16.93 | -34.83 |
| Nb4 | -114.707 | -0.13 | -17.62 | -36.33 |
| Nb5 | -114.791 | -0.04 | -17.12 | -35.47 |
| Ag1 | -95.499 | -0.09 | -5.49 | -8.53 |
| Ag2 | -95.677 | +0.09 | -5.96 | -9.62 |
| Ag3 | -95.579 | -0.01 | -5.42 | -8.49 |
| Cl1 | -151.551 | +0.32 | +5.66 | +11.53 |
| Cl2 | -151.144 | -0.09 | +5.87 | +11.36 |
| Cl3 | -151.341 | +0.11 | +4.98 | +10.74 |
| Cl4 | -151.341 | +0.11 | +6.10 | +12.17 |
| Cl5 | -151.341 | +0.11 | +7.02 | +12.69 |
| Cl6 | -151.163 | -0.07 | +6.82 | +12.25 |
| Cl7 | -151.038 | -0.20 | +5.28 | +11.30 |
| Cl8 | -150.993 | -0.24 | +4.80 | +10.26 |
| Cl9 | -151.597 | +0.36 | +4.88 | +10.42 |
| Cl10 | -150.859 | -0.37 | +5.51 | +10.61 |
| Cl11 | -150.916 | -0.32 | +6.16 | +11.07 |
| Cl12 | -151.295 | +0.06 | +4.70 | +9.80 |
| Cl13 | -151.552 | +0.32 | +5.33 | +11.35 |
| Cl14 | -151.542 | +0.31 | +4.49 | +10.12 |
| Cl15 | -150.975 | -0.26 | +4.91 | +10.48 |
| Cl16 | -151.312 | +0.08 | +7.27 | +14.19 |
| Cl17 | -151.210 | -0.02 | +4.98 | +10.73 |
| Cl18 | -151.112 | -0.12 | +5.44 | +10.55 |
| Cl19 | -151.321 | +0.09 | +4.68 | +10.21 |
| Cl20 | -151.532 | +0.30 | +5.01 | +10.72 |
| Cl21 | -151.278 | +0.04 | +5.82 | +11.48 |
| Cl22 | -151.054 | -0.18 | +5.02 | +10.58 |
| Cl23 | -151.532 | +0.30 | +4.79 | +10.23 |
| Cl24 | -151.292 | +0.06 | +7.55 | +14.79 |
| Cl25 | -151.023 | -0.21 | +5.56 | +10.67 |
| Cl26 | -150.981 | -0.25 | +4.62 | +9.63 |
| Cl27 | -151.278 | +0.04 | +4.91 | +10.54 |
| Cl28 | -150.966 | -0.27 | +6.33 | +11.31 |

The Madelung potentials are Ewald sums over point charges at the other nuclei. A higher one binds electrons more tightly, but it leaves out the atom's own charge and the shapes of its neighbours, so it need not follow small shifts. Their energy, E = ½ Σ qV, is -4.13 eV per atom with the Bader charges and -17.05 with the nominal ones.

## Thermal expansion and heat capacity of polymorph S5

The phonons here are calculated in the learned interatomic potential that was used for the structure search.

A harmonic crystal doesn't expand. A real one does because its frequencies change with strain, so that straining it can lower the phonons' free energy at the cost of some elastic energy. Two routes are taken. The first expands to first order about the static structure, which gives every direction. The second finds the least of the free energy over several volumes, which also gives the bulk modulus against temperature, but it keeps the static shape of the cell at each volume. Neither includes the change of frequency that the phonons' own amplitudes bring.

### Polymorph S5

The structure (P1, 36 atoms) was taken from DFT and relaxed again in the learned potential, since phonons need a structure at rest in the forces that are used. Its volume went from 25.518 to 25.227 Å³ per atom, a change of −1.1%, and the furthest that an atom moved within the cell was 0.169 Å. The conventional cell is then a = 6.237, b = 9.340 and c = 15.677 Å, with α = 84.0°, β = 89.3° and γ = 89.7°.

The force constants come from moving each of the 36 atoms of the primitive cell by ±0.02 Å along three axes, in a supercell of 1728 atoms. On a mesh of 12×8×4 wave vectors, which avoids Γ, the frequencies reach 13.40 THz and average 5.23 THz. As interpolated, the lowest is imaginary, at 0.22i THz, and the 0.03% of the modes that are imaginary or under 0.1 THz are left out of every sum.



The mesh's modes are spread as follows, per atom of the crystal. Each mode is divided among the elements by their shares of its kinetic energy.

| Frequency (THz) | All | Cl | Nb | Ag |
| --- | --- | --- | --- | --- |
| 0.00 to 0.45 | 0.0162 | 0.0073 | 0.0031 | 0.0058 |
| 0.45 to 0.89 | 0.1557 | 0.0604 | 0.0244 | 0.0709 |
| 0.89 to 1.34 | 0.1991 | 0.1122 | 0.0419 | 0.0450 |
| 1.34 to 1.79 | 0.2221 | 0.1595 | 0.0302 | 0.0323 |
| 1.79 to 2.23 | 0.2218 | 0.1785 | 0.0182 | 0.0251 |
| 2.23 to 2.68 | 0.1309 | 0.1012 | 0.0105 | 0.0193 |
| 2.68 to 3.13 | 0.1250 | 0.1003 | 0.0146 | 0.0101 |
| 3.13 to 3.57 | 0.1509 | 0.1330 | 0.0112 | 0.0066 |
| 3.57 to 4.02 | 0.1489 | 0.1249 | 0.0167 | 0.0074 |
| 4.02 to 4.47 | 0.1144 | 0.0878 | 0.0209 | 0.0058 |
| 4.47 to 4.91 | 0.1661 | 0.1302 | 0.0335 | 0.0024 |
| 4.91 to 5.36 | 0.2054 | 0.1713 | 0.0317 | 0.0025 |
| 5.36 to 5.81 | 0.1141 | 0.1055 | 0.0054 | 0.0032 |
| 5.81 to 6.25 | 0.0843 | 0.0774 | 0.0041 | 0.0029 |
| 6.25 to 6.70 | 0.0833 | 0.0751 | 0.0034 | 0.0048 |
| 6.70 to 7.15 | 0.0833 | 0.0759 | 0.0050 | 0.0024 |
| 7.15 to 7.60 | 0.0765 | 0.0718 | 0.0023 | 0.0025 |
| 7.60 to 8.04 | 0.0524 | 0.0500 | 0.0021 | 0.0003 |
| 8.04 to 8.49 | 0.0933 | 0.0890 | 0.0040 | 0.0003 |
| 9.38 to 9.83 | 0.0217 | 0.0167 | 0.0050 | 0.0000 |
| 9.83 to 10.28 | 0.0339 | 0.0268 | 0.0070 | 0.0000 |
| 10.28 to 10.72 | 0.0278 | 0.0234 | 0.0044 | 0.0000 |
| 10.72 to 11.17 | 0.0969 | 0.0812 | 0.0157 | 0.0000 |
| 11.17 to 11.62 | 0.0593 | 0.0409 | 0.0184 | 0.0000 |
| 11.62 to 12.06 | 0.1026 | 0.0777 | 0.0249 | 0.0000 |
| 12.06 to 12.51 | 0.1052 | 0.0798 | 0.0253 | 0.0000 |
| 12.51 to 12.96 | 0.0783 | 0.0558 | 0.0224 | 0.0000 |
| 12.96 to 13.40 | 0.0299 | 0.0195 | 0.0104 | 0.0000 |

#### Heat capacity and entropy

With x = hν/kT, a mode adds k·x²eˣ/(eˣ − 1)² to the heat capacity, k[x/(eˣ − 1) − ln(1 − e⁻ˣ)] to the entropy, and hν/2 + kT ln(1 − e⁻ˣ) to the free energy. These are averaged over the mesh, and given per atom. The mean square frequency is 40.82 THz², which corresponds to a Debye temperature of (h/k)·√(5⟨ν²⟩/3) = 396 K.

| T (K) | Free energy (meV) | Energy (meV) | Entropy (k) | Cv (k) | Cv (J/(g K)) |
| --- | --- | --- | --- | --- | --- |
| 0 | 32.46 | 32.46 | 0.0000 | 0.0000 | 0.0000 |
| 30 | 32.07 | 33.17 | 0.4230 | 0.6617 | 0.1112 |
| 40 | 31.61 | 33.84 | 0.6469 | 0.9025 | 0.1517 |
| 50 | 30.96 | 34.71 | 0.8721 | 1.1197 | 0.1882 |
| 75 | 28.49 | 37.63 | 1.4143 | 1.5621 | 0.2626 |
| 100 | 24.90 | 41.36 | 1.9106 | 1.8867 | 0.3171 |
| 125 | 20.29 | 45.70 | 2.3587 | 2.1273 | 0.3576 |
| 150 | 14.76 | 50.48 | 2.7632 | 2.3066 | 0.3877 |
| 200 | 1.31 | 60.98 | 3.4623 | 2.5430 | 0.4274 |
| 250 | −14.91 | 72.26 | 4.0460 | 2.6817 | 0.4508 |
| 300 | −33.44 | 84.01 | 4.5431 | 2.7677 | 0.4652 |
| 350 | −53.96 | 96.07 | 4.9742 | 2.8237 | 0.4746 |
| 400 | −76.23 | 108.32 | 5.3539 | 2.8620 | 0.4811 |
| 450 | −100.04 | 120.71 | 5.6927 | 2.8892 | 0.4856 |
| 500 | −125.23 | 133.21 | 5.9982 | 2.9091 | 0.4890 |
| 600 | −179.29 | 158.40 | 6.5311 | 2.9357 | 0.4935 |
| 700 | −237.57 | 183.77 | 6.9850 | 2.9521 | 0.4962 |
| 800 | −299.50 | 209.26 | 7.3800 | 2.9629 | 0.4980 |
| 900 | −364.63 | 234.83 | 7.7294 | 2.9704 | 0.4993 |
| 1000 | −432.61 | 260.45 | 8.0426 | 2.9758 | 0.5002 |

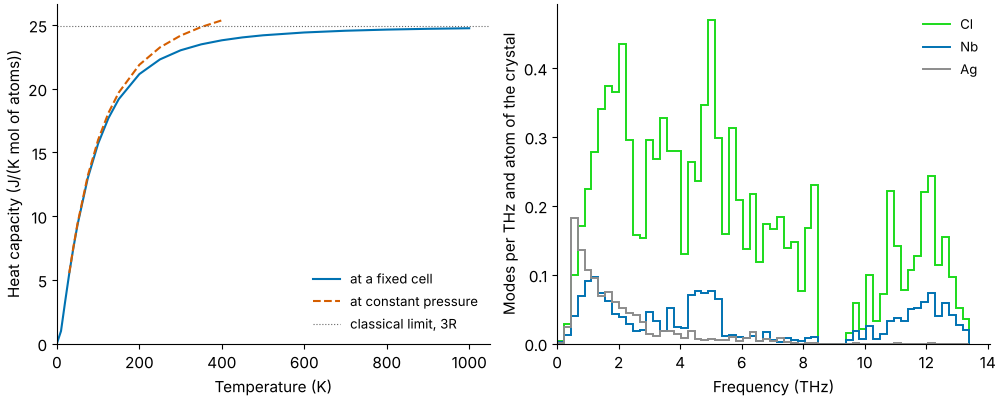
The lattice's heat capacity in S5 (left), and the density of the phonons from which it comes, divided among the elements by their shares of each mode's kinetic energy (right). The curve at constant pressure ends before the strain from warming passes 1.7% in the mean or 3% in one direction.

#### Stiffness

The cell was strained by ±0.6% in each of the six Voigt directions, with shears as engineering strains, and its atoms were relaxed each time. x, y and z are the Cartesian axes in which the conventional cell's unit vectors are a = (1.000, 0.000, 0.000), b = (0.004, 1.000, 0.000), c = (0.012, 0.104, 0.995). Stresses are in GPa, and positive in tension.

| Strain | xx | yy | zz | yz | xz | xy | Energy (meV/atom) | Largest shift (Å) |
| --- | --- | --- | --- | --- | --- | --- | --- | --- |
| +xx | 0.125 | 0.062 | 0.053 | 0.008 | −0.002 | 0.004 | 0.060 | 0.028 |
| −xx | −0.136 | −0.065 | −0.057 | −0.009 | 0.002 | −0.005 | 0.066 | 0.027 |
| +yy | 0.061 | 0.116 | 0.068 | 0.002 | −0.001 | −0.003 | 0.058 | 0.031 |
| −yy | −0.067 | −0.127 | −0.075 | −0.003 | 0.002 | 0.003 | 0.062 | 0.033 |
| +zz | 0.053 | 0.069 | 0.141 | −0.008 | −0.006 | 0.002 | 0.068 | 0.021 |
| −zz | −0.058 | −0.074 | −0.157 | 0.008 | 0.007 | −0.003 | 0.075 | 0.021 |
| +yz | 0.008 | 0.001 | −0.009 | 0.054 | 0.002 | −0.001 | 0.028 | 0.031 |
| −yz | −0.009 | −0.004 | 0.007 | −0.055 | −0.002 | 0.000 | 0.026 | 0.026 |
| +xz | −0.003 | −0.002 | −0.007 | 0.002 | 0.027 | 0.000 | 0.013 | 0.015 |
| −xz | 0.001 | 0.000 | 0.005 | −0.002 | −0.027 | 0.000 | 0.015 | 0.015 |
| +xy | 0.004 | −0.004 | 0.002 | −0.001 | 0.000 | 0.033 | 0.018 | 0.013 |
| −xy | −0.005 | 0.002 | −0.003 | 0.000 | 0.000 | −0.032 | 0.018 | 0.013 |

Each column of the stiffness is the difference between two such stresses over 0.012. So C₁₁ = (0.125 − (−0.136))/0.012 = 21.8 GPa. Making the matrix symmetric and giving it the relaxed structure's symmetry changes no entry by more than 0.1 GPa.

| C (GPa) | xx | yy | zz | yz | xz | xy |
| --- | --- | --- | --- | --- | --- | --- |
| xx | 21.8 | 10.6 | 9.2 | 1.4 | −0.3 | 0.7 |
| yy | 10.6 | 20.3 | 11.9 | 0.4 | −0.2 | −0.5 |
| zz | 9.2 | 11.9 | 24.8 | −1.3 | −1.0 | 0.4 |
| yz | 1.4 | 0.4 | −1.3 | 9.1 | 0.3 | −0.1 |
| xz | −0.3 | −0.2 | −1.0 | 0.3 | 4.5 | 0.1 |
| xy | 0.7 | −0.5 | 0.4 | −0.1 | 0.1 | 5.4 |

Its least eigenvalue is 4.4 GPa, so it resists every strain. Its inverse is the compliance S, and one over the sum of S's upper left nine entries is the static bulk modulus under even pressure, 14.3 GPa.

#### Grüneisen parameters

The force constants were calculated again in each of the twelve strained cells. A mode with eigenvector e and angular frequency ω then has γᵢ = −⟨e|∂D/∂εᵢ|e⟩/(2ω²) = −∂ln ω/∂εᵢ, where D is the dynamical matrix, and its volume parameter is the mean of γ along x, y and z. The optical modes at Γ are these. Modes within 0.005 THz share their mean. No separate long-range electric term is added to the phonons, so the splitting of longitudinal from transverse optical modes is missing at Γ and rough near it.

| Mode | THz | Mostly | γ xx | γ yy | γ zz | γ volume |
| --- | --- | --- | --- | --- | --- | --- |
| 4 | 0.55 | Ag 72% | 5.96 | 3.31 | 8.09 | 5.79 |
| 5 | 0.68 | Cl 45% | 0.93 | 2.21 | 4.23 | 2.46 |
| 6 | 0.71 | Ag 43% | 1.78 | 0.85 | 4.72 | 2.45 |
| 7 | 0.75 | Ag 45% | 1.60 | 1.05 | 2.27 | 1.64 |
| 8 | 0.90 | Cl 52% | 2.45 | 4.13 | 3.57 | 3.38 |
| 9 | 0.99 | Cl 52% | 1.72 | 4.59 | 5.71 | 4.01 |
| 10 | 1.01 | Cl 54% | 4.65 | 3.62 | 3.36 | 3.88 |
| 11 | 1.17 | Cl 55% | 4.77 | 3.15 | 5.95 | 4.62 |
| 12 | 1.22 | Cl 48% | 2.09 | 2.12 | 2.30 | 2.17 |
| 13 | 1.31 | Cl 46% | 1.71 | 2.75 | 4.29 | 2.91 |
| 14 | 1.40 | Cl 61% | 2.11 | 3.77 | 8.08 | 4.65 |
| 15 | 1.42 | Cl 65% | 1.94 | 2.48 | 6.24 | 3.55 |
| 16 | 1.49 | Cl 78% | 2.63 | 2.88 | 3.84 | 3.12 |
| 17 | 1.58 | Cl 70% | 1.33 | 2.44 | 4.47 | 2.74 |
| 18 | 1.61 | Cl 72% | 2.03 | 3.75 | 6.80 | 4.20 |
| 19 | 1.66 | Cl 79% | 1.83 | 1.73 | 4.71 | 2.76 |
| 20 | 1.69 | Cl 69% | 2.74 | −0.14 | 2.04 | 1.55 |
| 21 | 1.71 | Cl 74% | 1.16 | 2.50 | 4.81 | 2.82 |
| 22 | 1.76 | Cl 80% | 2.87 | 2.47 | 4.15 | 3.16 |
| 23 | 1.81 | Cl 84% | 1.96 | 3.01 | 1.83 | 2.27 |
| 24 | 1.88 | Cl 71% | 1.65 | 0.89 | 1.86 | 1.47 |
| 25 | 1.96 | Cl 80% | 2.66 | 4.12 | 4.34 | 3.70 |
| 26 | 2.02 | Cl 79% | 2.60 | 3.74 | 1.78 | 2.71 |
| 27 | 2.03 | Cl 89% | 1.83 | 2.75 | 2.04 | 2.21 |
| 28 | 2.09 | Cl 90% | 2.44 | 2.39 | 1.28 | 2.04 |
| 29 | 2.17 | Cl 83% | 2.67 | 2.56 | 2.09 | 2.44 |
| 30 | 2.20 | Cl 83% | 1.51 | 1.91 | 2.85 | 2.09 |
| 31 | 2.27 | Cl 89% | 2.65 | 2.72 | 2.01 | 2.46 |
| 32 | 2.38 | Cl 81% | 2.04 | 2.03 | 2.74 | 2.27 |
| 33 | 2.46 | Cl 64% | 1.20 | 1.52 | 0.85 | 1.19 |
| 34 | 2.61 | Cl 61% | 1.66 | 1.02 | 1.98 | 1.56 |
| 35 | 2.67 | Cl 77% | 1.23 | 0.66 | 0.98 | 0.96 |
| 36 | 2.76 | Cl 78% | 1.17 | 0.85 | 3.89 | 1.97 |
| 37 | 3.05 | Cl 90% | 0.73 | 0.74 | 1.17 | 0.88 |
| 38 | 3.10 | Cl 74% | 0.66 | 0.97 | 0.94 | 0.86 |
| 39 | 3.11 | Cl 85% | 1.04 | 0.86 | 1.22 | 1.04 |
| 40 | 3.16 | Cl 84% | 1.49 | 1.11 | 0.77 | 1.12 |
| 41 | 3.27 | Cl 90% | 1.22 | 0.95 | 1.49 | 1.22 |
| 42 | 3.46 | Cl 82% | 0.87 | 0.83 | 0.71 | 0.80 |
| 43 | 3.50 | Cl 94% | 1.24 | 1.32 | 1.14 | 1.23 |
| 44 | 3.56 | Cl 87% | 0.48 | 0.99 | 1.55 | 1.01 |
| 45 | 3.64 | Cl 87% | 0.91 | 0.76 | 0.73 | 0.80 |
| 46 | 3.75 | Cl 77% | 0.42 | 0.41 | 0.49 | 0.44 |
| 47 | 3.80 | Cl 81% | 0.85 | 1.13 | 1.09 | 1.02 |
| 48 | 3.97 | Cl 97% | 0.53 | 0.66 | 0.78 | 0.66 |
| 49 | 4.03 | Cl 89% | 1.88 | 1.15 | 0.83 | 1.29 |
| 50 | 4.04 | Cl 76% | 0.78 | 0.70 | 0.95 | 0.81 |
| 51 | 4.13 | Cl 78% | 0.67 | 0.49 | 0.67 | 0.61 |
| 52 | 4.25 | Cl 81% | 0.39 | 0.63 | 0.69 | 0.57 |
| 53 | 4.43 | Cl 63% | 0.07 | 0.66 | 0.62 | 0.45 |
| 54 | 4.47 | Cl 76% | 0.72 | 1.43 | 0.81 | 0.99 |
| 55 | 4.51 | Cl 72% | 0.24 | 0.47 | 0.49 | 0.40 |
| 56 | 4.57 | Cl 75% | 0.27 | 0.08 | 0.21 | 0.19 |
| 57 | 4.71 | Cl 81% | 0.62 | 0.38 | 0.66 | 0.55 |
| 58 | 4.81 | Cl 79% | 0.02 | 0.18 | 0.15 | 0.12 |
| 59 | 4.86 | Cl 82% | 0.18 | 0.32 | 0.98 | 0.49 |
| 60 | 4.97 | Cl 81% | 0.33 | 0.45 | 0.49 | 0.42 |
| 61 | 4.98 | Cl 96% | 0.60 | 0.43 | 0.56 | 0.53 |
| 62 | 5.03 | Cl 84% | 0.62 | 0.26 | 0.12 | 0.33 |
| 63 | 5.10 | Cl 83% | 0.37 | 0.60 | 0.87 | 0.61 |
| 64 | 5.10 | Cl 82% | 0.08 | 0.30 | 0.33 | 0.23 |
| 65 | 5.14 | Cl 80% | 0.21 | 0.08 | 0.46 | 0.25 |
| 66 | 5.16 | Cl 73% | 0.21 | 0.17 | 0.44 | 0.27 |
| 67 | 5.38 | Cl 86% | 1.03 | 0.84 | 0.68 | 0.85 |
| 68 | 5.52 | Cl 90% | 0.42 | 0.59 | 0.64 | 0.55 |
| 69 | 5.64 | Cl 91% | 0.66 | 0.62 | 1.13 | 0.80 |
| 70 | 5.74 | Cl 97% | 0.71 | 0.48 | 0.68 | 0.62 |
| 71 | 5.75 | Cl 95% | 0.55 | 0.54 | 0.78 | 0.62 |
| 72 | 5.96 | Cl 93% | 0.36 | 0.52 | 0.70 | 0.53 |
| 73 | 5.96 | Cl 95% | 0.28 | 0.35 | 0.45 | 0.36 |
| 74 | 6.01 | Cl 90% | 0.45 | 1.40 | 0.91 | 0.92 |
| 75 | 6.30 | Cl 89% | 0.48 | 1.19 | 0.88 | 0.85 |
| 76 | 6.44 | Cl 89% | −0.46 | 0.64 | 1.29 | 0.49 |
| 77 | 6.61 | Cl 92% | 0.84 | 1.11 | 0.48 | 0.81 |
| 78 | 6.82 | Cl 89% | 0.41 | 0.54 | 0.62 | 0.53 |
| 79 | 6.84 | Cl 88% | 0.89 | 0.94 | 0.86 | 0.90 |
| 80 | 7.10 | Cl 98% | 0.28 | 0.38 | 0.42 | 0.36 |
| 81 | 7.25 | Cl 93% | 0.67 | 1.26 | 1.01 | 0.98 |
| 82 | 7.38 | Cl 94% | 0.41 | 0.42 | 1.07 | 0.63 |
| 83 | 7.57 | Cl 94% | 0.40 | 0.57 | 0.38 | 0.45 |
| 84 | 7.68 | Cl 95% | 0.73 | 0.86 | 0.51 | 0.70 |
| 85 | 8.00 | Cl 95% | 0.18 | 0.32 | 0.31 | 0.27 |
| 86 | 8.05 | Cl 95% | 0.26 | 0.20 | 0.33 | 0.27 |
| 87 | 8.27 | Cl 96% | 0.24 | 0.38 | 0.33 | 0.32 |
| 88 | 8.33 | Cl 96% | 0.31 | 0.57 | 0.37 | 0.41 |
| 89 | 9.65 | Cl 75% | 0.43 | 0.20 | 0.44 | 0.36 |
| 90 | 10.13 | Cl 77% | 0.47 | −0.19 | 0.02 | 0.10 |
| 91 | 10.58 | Cl 84% | 0.21 | 0.12 | 0.02 | 0.12 |
| 92 | 10.73 | Cl 85% | 0.14 | 0.14 | 0.13 | 0.14 |
| 93 | 10.88 | Cl 80% | 0.20 | 0.35 | 0.31 | 0.28 |
| 94 | 10.89 | Cl 90% | 0.19 | 0.12 | 0.22 | 0.18 |
| 95 | 11.00 | Cl 80% | 0.42 | 0.15 | 0.16 | 0.25 |
| 96 | 11.27 | Cl 64% | 0.08 | −0.01 | 0.10 | 0.06 |
| 97 | 11.38 | Cl 64% | −0.03 | 0.08 | 0.03 | 0.02 |
| 98 | 11.71 | Cl 78% | 0.32 | 0.16 | −0.02 | 0.15 |
| 99 | 11.80 | Cl 69% | 0.01 | 0.03 | 0.11 | 0.05 |
| 100 | 11.92 | Cl 77% | 0.14 | 0.14 | 0.11 | 0.13 |
| 101 | 12.01 | Cl 80% | 0.14 | 0.08 | 0.15 | 0.12 |
| 102 | 12.16 | Cl 80% | 0.13 | 0.29 | 0.21 | 0.21 |
| 103 | 12.23 | Cl 75% | 0.21 | 0.03 | 0.09 | 0.11 |
| 104 | 12.24 | Cl 75% | 0.16 | 0.17 | 0.23 | 0.18 |
| 105 | 12.26 | Cl 79% | 0.20 | 0.11 | 0.23 | 0.18 |
| 106 | 12.70 | Cl 75% | 0.12 | 0.14 | 0.28 | 0.18 |
| 107 | 12.89 | Cl 69% | 0.25 | 0.17 | 0.36 | 0.26 |
| 108 | 13.13 | Cl 68% | 0.29 | 0.31 | 0.47 | 0.36 |

Over the whole mesh, with the branches numbered by frequency at each wave vector:

| Branch | Range (THz) | Mean γ | Its standard deviation | Heat capacity at 300 K (k) | Mostly |
| --- | --- | --- | --- | --- | --- |
| 1 | 0.22i to 0.54 | 3.96 | 4.79 | 0.974 | Ag 56% |
| 2 | 0.05 to 0.65 | 2.27 | 1.57 | 0.989 | Ag 54% |
| 3 | 0.30 to 0.76 | 2.22 | 1.08 | 0.999 | Ag 48% |
| 4 | 0.52 to 0.82 | 2.05 | 1.17 | 0.999 | Ag 46% |
| 5 | 0.60 to 0.90 | 2.70 | 0.81 | 0.999 | Cl 46% |
| 6 | 0.70 to 0.96 | 2.70 | 0.79 | 0.998 | Cl 47% |
| 7 | 0.75 to 1.01 | 2.99 | 0.55 | 0.998 | Cl 51% |
| 8 | 0.82 to 1.09 | 3.23 | 0.41 | 0.998 | Cl 55% |
| 9 | 0.87 to 1.17 | 3.43 | 0.40 | 0.998 | Cl 56% |
| 10 | 0.97 to 1.23 | 3.49 | 0.40 | 0.997 | Cl 56% |
| 11 | 1.03 to 1.27 | 3.45 | 0.44 | 0.997 | Cl 58% |
| 12 | 1.11 to 1.31 | 3.14 | 0.53 | 0.997 | Cl 57% |
| 13 | 1.18 to 1.36 | 3.31 | 0.47 | 0.996 | Cl 61% |
| 14 | 1.20 to 1.41 | 3.32 | 0.33 | 0.996 | Cl 61% |
| 15 | 1.36 to 1.48 | 3.32 | 0.30 | 0.996 | Cl 69% |
| 16 | 1.41 to 1.52 | 3.16 | 0.25 | 0.995 | Cl 72% |
| 17 | 1.47 to 1.58 | 3.11 | 0.30 | 0.995 | Cl 75% |
| 18 | 1.52 to 1.64 | 2.90 | 0.32 | 0.995 | Cl 73% |
| 19 | 1.58 to 1.69 | 2.92 | 0.33 | 0.994 | Cl 74% |
| 20 | 1.66 to 1.75 | 2.44 | 0.39 | 0.994 | Cl 74% |
| 21 | 1.70 to 1.78 | 2.30 | 0.39 | 0.994 | Cl 72% |
| 22 | 1.75 to 1.86 | 2.31 | 0.28 | 0.993 | Cl 71% |
| 23 | 1.80 to 1.91 | 2.23 | 0.25 | 0.993 | Cl 80% |
| 24 | 1.87 to 1.94 | 1.83 | 0.32 | 0.992 | Cl 76% |
| 25 | 1.93 to 2.03 | 2.27 | 0.39 | 0.992 | Cl 81% |
| 26 | 1.98 to 2.07 | 2.27 | 0.23 | 0.991 | Cl 83% |
| 27 | 2.02 to 2.11 | 2.32 | 0.20 | 0.991 | Cl 83% |
| 28 | 2.08 to 2.17 | 2.29 | 0.17 | 0.990 | Cl 81% |
| 29 | 2.14 to 2.23 | 2.26 | 0.17 | 0.990 | Cl 82% |
| 30 | 2.21 to 2.28 | 2.32 | 0.17 | 0.989 | Cl 88% |
| 31 | 2.27 to 2.37 | 2.03 | 0.22 | 0.989 | Cl 79% |
| 32 | 2.32 to 2.43 | 1.96 | 0.16 | 0.988 | Cl 77% |
| 33 | 2.41 to 2.51 | 1.92 | 0.28 | 0.987 | Cl 77% |
| 34 | 2.56 to 2.66 | 1.53 | 0.23 | 0.986 | Cl 70% |
| 35 | 2.67 to 2.81 | 1.07 | 0.10 | 0.984 | Cl 75% |
| 36 | 2.74 to 2.93 | 1.44 | 0.11 | 0.983 | Cl 74% |
| 37 | 2.98 to 3.08 | 0.90 | 0.09 | 0.981 | Cl 84% |
| 38 | 3.06 to 3.12 | 0.95 | 0.11 | 0.980 | Cl 84% |
| 39 | 3.09 to 3.15 | 0.95 | 0.08 | 0.979 | Cl 87% |
| 40 | 3.14 to 3.22 | 1.03 | 0.13 | 0.979 | Cl 85% |
| 41 | 3.23 to 3.29 | 1.09 | 0.04 | 0.978 | Cl 86% |
| 42 | 3.33 to 3.48 | 0.91 | 0.09 | 0.975 | Cl 87% |
| 43 | 3.45 to 3.50 | 1.18 | 0.06 | 0.975 | Cl 93% |
| 44 | 3.52 to 3.57 | 1.02 | 0.07 | 0.974 | Cl 90% |
| 45 | 3.60 to 3.68 | 0.95 | 0.15 | 0.972 | Cl 88% |
| 46 | 3.73 to 3.77 | 0.53 | 0.10 | 0.971 | Cl 76% |
| 47 | 3.76 to 3.82 | 1.05 | 0.12 | 0.970 | Cl 75% |
| 48 | 3.87 to 3.97 | 0.65 | 0.09 | 0.968 | Cl 94% |
| 49 | 3.92 to 4.03 | 0.87 | 0.14 | 0.967 | Cl 85% |
| 50 | 3.98 to 4.07 | 0.81 | 0.05 | 0.966 | Cl 83% |
| 51 | 4.13 to 4.27 | 0.56 | 0.05 | 0.963 | Cl 80% |
| 52 | 4.24 to 4.32 | 0.62 | 0.04 | 0.962 | Cl 83% |
| 53 | 4.34 to 4.45 | 0.74 | 0.15 | 0.960 | Cl 65% |
| 54 | 4.39 to 4.50 | 0.39 | 0.23 | 0.959 | Cl 75% |
| 55 | 4.47 to 4.55 | 0.28 | 0.08 | 0.958 | Cl 74% |
| 56 | 4.55 to 4.63 | 0.26 | 0.05 | 0.956 | Cl 73% |
| 57 | 4.68 to 4.76 | 0.35 | 0.07 | 0.954 | Cl 77% |
| 58 | 4.80 to 4.85 | 0.16 | 0.03 | 0.952 | Cl 81% |
| 59 | 4.83 to 4.89 | 0.32 | 0.05 | 0.951 | Cl 84% |
| 60 | 4.85 to 4.96 | 0.38 | 0.04 | 0.950 | Cl 87% |
| 61 | 4.93 to 5.03 | 0.43 | 0.05 | 0.949 | Cl 90% |
| 62 | 4.98 to 5.08 | 0.36 | 0.05 | 0.947 | Cl 85% |
| 63 | 5.06 to 5.11 | 0.30 | 0.09 | 0.947 | Cl 85% |
| 64 | 5.10 to 5.15 | 0.27 | 0.07 | 0.946 | Cl 78% |
| 65 | 5.12 to 5.19 | 0.25 | 0.08 | 0.945 | Cl 77% |
| 66 | 5.17 to 5.23 | 0.32 | 0.05 | 0.944 | Cl 78% |
| 67 | 5.24 to 5.42 | 0.70 | 0.05 | 0.942 | Cl 89% |
| 68 | 5.44 to 5.58 | 0.60 | 0.03 | 0.938 | Cl 92% |
| 69 | 5.56 to 5.68 | 0.63 | 0.09 | 0.936 | Cl 90% |
| 70 | 5.62 to 5.73 | 0.43 | 0.06 | 0.934 | Cl 97% |
| 71 | 5.67 to 5.82 | 0.73 | 0.04 | 0.933 | Cl 92% |
| 72 | 5.95 to 5.98 | 0.33 | 0.08 | 0.927 | Cl 95% |
| 73 | 5.96 to 6.05 | 0.70 | 0.19 | 0.926 | Cl 91% |
| 74 | 6.02 to 6.19 | 0.71 | 0.13 | 0.924 | Cl 89% |
| 75 | 6.29 to 6.35 | 0.78 | 0.05 | 0.919 | Cl 89% |
| 76 | 6.44 to 6.49 | 0.51 | 0.03 | 0.916 | Cl 88% |
| 77 | 6.59 to 6.69 | 0.68 | 0.03 | 0.911 | Cl 93% |
| 78 | 6.80 to 6.83 | 0.44 | 0.03 | 0.907 | Cl 89% |
| 79 | 6.85 to 6.96 | 0.84 | 0.07 | 0.904 | Cl 87% |
| 80 | 7.10 to 7.11 | 0.36 | 0.01 | 0.899 | Cl 98% |
| 81 | 7.19 to 7.25 | 0.97 | 0.02 | 0.896 | Cl 94% |
| 82 | 7.27 to 7.42 | 0.73 | 0.07 | 0.892 | Cl 94% |
| 83 | 7.38 to 7.68 | 0.36 | 0.13 | 0.888 | Cl 93% |
| 84 | 7.66 to 7.76 | 0.62 | 0.10 | 0.882 | Cl 96% |
| 85 | 8.00 to 8.06 | 0.29 | 0.01 | 0.873 | Cl 95% |
| 86 | 8.05 to 8.29 | 0.32 | 0.04 | 0.869 | Cl 95% |
| 87 | 8.20 to 8.42 | 0.43 | 0.08 | 0.865 | Cl 96% |
| 88 | 8.26 to 8.46 | 0.34 | 0.05 | 0.863 | Cl 95% |
| 89 | 9.56 to 10.00 | 0.15 | 0.04 | 0.821 | Cl 77% |
| 90 | 10.10 to 10.24 | 0.10 | 0.01 | 0.806 | Cl 80% |
| 91 | 10.46 to 10.66 | 0.09 | 0.03 | 0.794 | Cl 84% |
| 92 | 10.74 to 10.87 | 0.14 | 0.02 | 0.784 | Cl 86% |
| 93 | 10.85 to 10.89 | 0.14 | 0.02 | 0.782 | Cl 89% |
| 94 | 10.90 to 11.15 | 0.21 | 0.03 | 0.777 | Cl 81% |
| 95 | 11.01 to 11.26 | 0.17 | 0.03 | 0.772 | Cl 75% |
| 96 | 11.28 to 11.48 | 0.05 | 0.02 | 0.763 | Cl 67% |
| 97 | 11.38 to 11.70 | 0.08 | 0.03 | 0.758 | Cl 68% |
| 98 | 11.67 to 11.83 | 0.11 | 0.02 | 0.751 | Cl 72% |
| 99 | 11.81 to 12.02 | 0.11 | 0.02 | 0.745 | Cl 78% |
| 100 | 11.87 to 12.07 | 0.12 | 0.02 | 0.742 | Cl 79% |
| 101 | 11.91 to 12.14 | 0.12 | 0.02 | 0.740 | Cl 77% |
| 102 | 12.06 to 12.23 | 0.13 | 0.03 | 0.737 | Cl 78% |
| 103 | 12.17 to 12.34 | 0.13 | 0.02 | 0.733 | Cl 75% |
| 104 | 12.26 to 12.48 | 0.14 | 0.01 | 0.728 | Cl 74% |
| 105 | 12.30 to 12.72 | 0.15 | 0.02 | 0.721 | Cl 73% |
| 106 | 12.58 to 12.82 | 0.17 | 0.02 | 0.717 | Cl 72% |
| 107 | 12.71 to 13.12 | 0.17 | 0.03 | 0.712 | Cl 69% |
| 108 | 13.04 to 13.40 | 0.19 | 0.03 | 0.699 | Cl 65% |

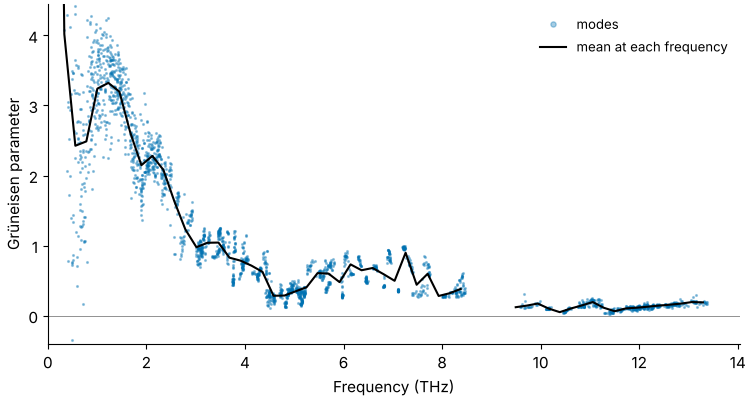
The volume Grüneisen parameters of 2,500 modes of S5 picked at random from the mesh, of which 13 lie outside the plot. A positive one softens as the crystal swells. Modes with a negative one hold 0.2% of the heat capacity at 300 K.

#### Expansion to first order

Warming at a fixed cell builds up a thermal pressure, positive in compression, whose slope with temperature is Σ c·γᵢ/V over the modes, where c is a mode's heat capacity. Letting the cell yield turns that into α = S·Σ c·γ/V. At 300 K, Cv = 2.7677 k per atom and V = 25.227 Å³ per atom, so Cv/V = 1.5147 MPa/K.

| Direction | γ, weighted by heat capacity | Thermal pressure's slope (MPa/K) | α (10⁻⁶/K) |
| --- | --- | --- | --- |
| xx | 1.267 | 1.919 | 54.14 |
| yy | 1.122 | 1.700 | 25.11 |
| zz | 1.332 | 2.017 | 50.04 |
| yz | 0.119 | 0.180 | 17.93 |
| xz | −0.070 | −0.106 | −8.70 |
| xy | −0.041 | −0.062 | −19.77 |

The first three add up to a volume coefficient of 129.3×10⁻⁶/K, and the shears are engineering strains. The tensor's principal values are 20.2, 47.4, 61.7×10⁻⁶/K. Zero-point motion alone swells the static cell by 0.82% in volume. The heat capacity at constant pressure adds T·V·α·C·α, which is 0.1386 k per atom at 300 K.

| T (K) | γ = αBV/Cv | α along a (10⁻⁶/K) | along b | along c | α volume | Volume over the static one (%) | Cp (J/(K mol of atoms)) |
| --- | --- | --- | --- | --- | --- | --- | --- |
| 30 | 2.514 | 33.01 | 4.64 | 27.06 | 63.47 | 0.901 | 5.533 |
| 40 | 2.274 | 38.44 | 8.29 | 32.99 | 78.33 | 0.972 | 7.564 |
| 50 | 2.077 | 41.96 | 11.19 | 37.05 | 88.74 | 1.056 | 9.405 |
| 75 | 1.755 | 46.82 | 16.27 | 43.04 | 104.63 | 1.300 | 13.182 |
| 100 | 1.574 | 49.30 | 19.36 | 46.17 | 113.34 | 1.573 | 15.987 |
| 125 | 1.461 | 50.81 | 21.27 | 47.99 | 118.62 | 1.864 | 18.095 |
| 150 | 1.386 | 51.82 | 22.50 | 49.14 | 122.03 | 2.165 | 19.695 |
| 200 | 1.298 | 53.05 | 23.89 | 50.43 | 125.98 | 2.786 | 21.875 |
| 250 | 1.251 | 53.73 | 24.61 | 51.10 | 128.07 | 3.422 | 23.240 |
| 300 | 1.224 | 54.14 | 25.02 | 51.49 | 129.28 | 4.065 | 24.164 |
| 350 | 1.207 | 54.40 | 25.27 | 51.73 | 130.05 | 4.714 | 24.838 |
| 400 | 1.195 | 54.58 | 25.44 | 51.90 | 130.56 | 5.365 | 25.362 |

Under 30 K the mesh is too coarse for the few modes that count. By 450 K the strain from warming has passed 1.7% in the mean or 3% in one direction, and a theory of first order gives no value.

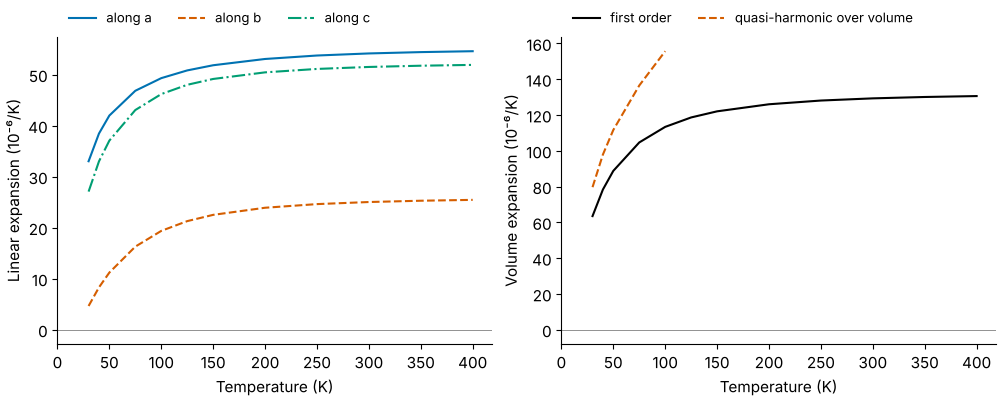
The coefficients of thermal expansion of S5, along the conventional cell's axes to first order (left) and of its volume (right). The first-order curves end before the strain from warming passes 1.7% in the mean or 3% in one direction. The quasi-harmonic curve ends where its least free energy leaves the volumes in the fit, or at 1,000 K.

#### The quasi-harmonic approximation over volume

At each of these volumes the cell's shape and the atoms were relaxed in the static potential, and the phonons were calculated again. Energies are in meV per atom, the static one being measured from the static minimum.

| Change (%) | Volume (Å³/atom) | Static energy | Static pressure (GPa) | Lowest mode (THz) | Mean (THz) | Phonons' free energy at 0 K | 300 K | 600 K | 900 K | In the fit |
| --- | --- | --- | --- | --- | --- | --- | --- | --- | --- | --- |
| −3.5 | 24.344 | 1.57 | 0.604 | 0.19i | 5.346 | 33.16 | −30.17 | −172.89 | −355.09 | yes |
| −2.0 | 24.722 | 0.48 | 0.319 | 0.20i | 5.296 | 32.85 | −31.58 | −175.67 | −359.24 | yes |
| −1.0 | 24.975 | 0.12 | 0.151 | 0.21i | 5.263 | 32.65 | −32.51 | −177.47 | −361.92 | yes |
| 0.0 | 25.227 | 0.00 | 0.000 | 0.22i | 5.232 | 32.46 | −33.40 | −179.21 | −364.51 | yes |
| 1.0 | 25.479 | 0.11 | −0.136 | 0.23i | 5.203 | 32.28 | −34.30 | −180.97 | −367.14 | yes |
| 2.0 | 25.732 | 0.42 | −0.256 | 0.23i | 5.173 | 32.09 | −35.42 | −183.18 | −370.43 | yes |
| 3.5 | 26.110 | 1.21 | −0.411 | 0.24i | 5.141 | 31.90 | −36.47 | −185.23 | −373.49 | no |
| 5.0 | 26.488 | 2.34 | −0.540 | 0.25i | 5.108 | 31.69 | −37.65 | −187.52 | −376.87 | no |
| 7.0 | 26.993 | 4.26 | −0.675 | 0.27i | 5.067 | 31.44 | −39.16 | −190.38 | −381.07 | no |
| 9.5 | 27.624 | 7.17 | −0.792 | 0.29i | 5.027 | 31.19 | −40.82 | −193.59 | −385.79 | no |

Modes that are imaginary or under 0.1 THz are left out of the sums, and take their entropy with them. So the fit uses the longest run of volumes round the static one in which a real lowest mode keeps a third of its frequency, the share that is left out changes by under 0.05%, the cell relaxed, and the results lie on smooth curves.

The static energy is fitted by a third-order Birch–Murnaghan curve, which gives the calculated pressures within 0.01 GPa, and the phonons' free energy by a parabola, which misses it at 300 K by at most 0.084 meV per atom. Their sum F is least at the equilibrium volume. There B = V·∂²F/∂V², α = (∂s/∂V)/B with s the entropy, and Cp = Cv + T·V·B·α².

| T (K) | Volume (Å³/atom) | B (GPa) | α volume (10⁻⁶/K) | The same to first order | Cp (J/(K mol of atoms)) |
| --- | --- | --- | --- | --- | --- |
| 0 | 25.4419 | 13.6 | 0.0 | 0.0 | 0.000 |
| 50 | 25.5193 | 12.9 | 111.6 | 88.7 | 9.542 |
| 75 | 25.5990 | 12.3 | 136.5 | 104.6 | 13.357 |
| 100 | 25.6931 | 11.7 | 155.6 | 113.3 | 16.222 |

By 125 K the least free energy has left the volumes in the fit, and no value is given.

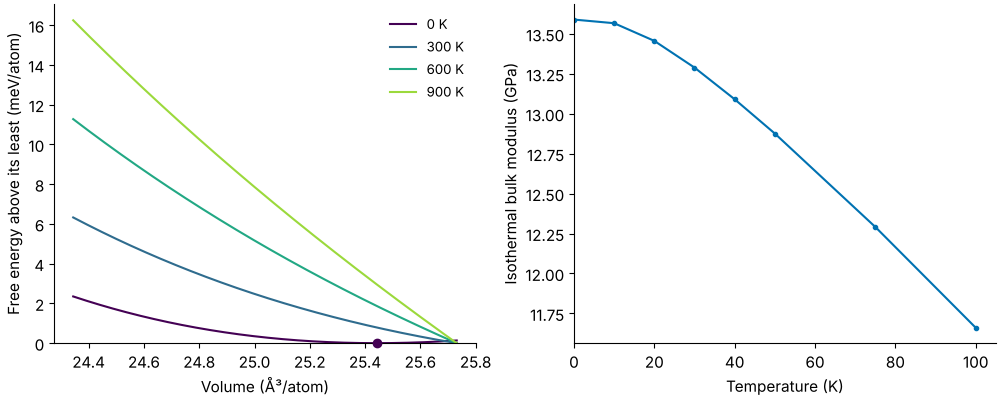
The fitted quasi-harmonic free energy of S5 against volume, each curve measured from its own lowest value, with a dot on each minimum that lies inside the range (left). The bulk modulus is the curvature at the minimum (right).

#### Error bars

The first-order calculation was repeated with a supercell of 792 atoms, a mesh of 8×6×4 and strains of ±1.0%. Its lowest mode is 0.28i THz. At 300 K the two runs give the following.

| Run | α along a (10⁻⁶/K) | along b | along c | α volume | γ = αBV/Cv | Static B (GPa) | Cp (J/(K mol of atoms)) | Entropy (J/(K mol of atoms)) |
| --- | --- | --- | --- | --- | --- | --- | --- | --- |
| Main | 54.14 | 25.02 | 51.49 | 129.28 | 1.22 | 14.34 | 24.16 | 37.77 |
| Repeated | 57.21 | 31.46 | 43.30 | 129.67 | 1.23 | 14.32 | 24.16 | 37.74 |

The route over volume ends at 100 K, so the two theories' difference there is carried to 300 K in proportion to the temperature.

| Value | Source | Arithmetic | Change |
| --- | --- | --- | --- |
| Volume expansion, first order (10⁻⁶/K) | supercell, mesh and strain | 129.67 − 129.28 | 0.39 |
| Volume expansion, first order (10⁻⁶/K) | the two theories | (155.64 − 113.34) × 300/100 | 126.90 |
| Grüneisen parameter, αBV/Cv | supercell, mesh and strain | 1.23 − 1.22 | 0.01 |
| Grüneisen parameter, αBV/Cv | the two theories | 126.90 × 0.0095, which is BV/Cv in 10⁶ K | 1.21 |
| Cp (J/(K mol of atoms)) | supercell, mesh and strain | 24.16 − 24.16 | 0.00 |
| Cp (J/(K mol of atoms)) | the expansion's bar | 2 × 126.90/129.28 × 1.15, which is Cp − Cv | 2.26 |
| Vibrational entropy (J/(K mol of atoms)) | supercell, mesh and strain | 37.74 − 37.77 | −0.03 |
| Static bulk modulus (GPa) | supercell, mesh and strain | 14.32 − 14.34 | −0.02 |

A value's bar is the root of the sum of the squares of its changes, and at least one in the last place that is printed.

### The polymorph's values

| At 300 K | Value | Error bar | The bar covers |
| --- | --- | --- | --- |
| Volume expansion, first order (10⁻⁶/K) | 129.3 | ±126.9 | supercell, mesh and strain; the two theories |
| Grüneisen parameter, αBV/Cv | 1.22 | ±1.21 | supercell, mesh and strain; the two theories |
| Cp (J/(K mol of atoms)) | 24.16 | ±2.26 | supercell, mesh and strain; the expansion's bar |
| Vibrational entropy (J/(K mol of atoms)) | 37.77 | ±0.03 | supercell, mesh and strain |
| Static bulk modulus (GPa) | 14.3 | ±0.1 | supercell, mesh and strain |
| Cp (J/(g K)) | 0.489 | ±0.046 | supercell, mesh and strain; the expansion's bar |
| Debye temperature of the hot limit, from the mean square frequency (K) | 396 | not calculated | nothing |

The linear expansion of S5 at 300 K, to first order and in 10⁻⁶/K, is:

| Run | Along a | Along b | Along c | Least principal value | Middle | Greatest |
| --- | --- | --- | --- | --- | --- | --- |
| Main | 54.1 | 25.0 | 51.5 | 20.2 | 47.4 | 61.7 |
| Repeated with other settings | 57.2 | 31.5 | 43.3 | 22.3 | 44.7 | 62.8 |

As a test, six supercells were drawn from the harmonic phonons' own distribution of displacements, with zero-point motion. This is the rms force that the harmonic constants miss in them, as a share of the whole, at the first of 100, 300 and 600 K where it passes 40%. The test's supercell is smaller than the phonons', and has harmonic constants of its own. A large share need not shift an element's mean frequency much.

| T (K) | All atoms of S5 | Cl | Nb | Ag |
| --- | --- | --- | --- | --- |
| 100 | 22% | 21% | 20% | 49% |
| 600 | 78% | 76% | 49% | 96% |

No bar covers anharmonicity beyond the quasi-harmonic level or the functional's error. With the force constants interpolated between the supercell's own wave vectors, S5 has imaginary modes down to 0.27i THz, which are left out of any sum that meets them. At q = (−1/15, −1/15, −2/15) in the conventional cell's reciprocal axes, interpolation gives 0.27i THz, and a supercell that holds that wave vector gives 0.17 THz. So that mode is an artefact of the interpolation. In S5 78% of the rms force at 600 K isn't harmonic, so its values at that temperature and above are rough. For Ag in S5 49% of the rms force isn't harmonic at 100 K, so that element's motion is rough from there. No separate long-range electric term is added to the phonons, so the splitting of longitudinal from transverse optical modes is missing at Γ and rough near it. Values above room temperature assume that the phase survives.

## Inelastic neutron scattering of polymorph S5

The phonons here are calculated in the learned interatomic potential that was used for the structure search.

A neutron that creates a phonon loses that phonon's energy, so the scattering at each momentum transfer Q maps the spectrum. For one mode of angular frequency ω and eigenvector e, the strength is |Σ b·exp(−Q·U·Q/2)·(Q·e)/√m|²·(n + 1)·ħ/(2ω). Σ runs over the primitive cell's N atoms, b is the natural element's coherent scattering length in pymatgen's table, U the atom's mean square displacement, m its mass and n the mode's occupation. The dynamical matrix is taken at Q with the atoms' positions in its phases, so e already holds the phase factor through which the atoms interfere. S(Q, E) is the sum of the strengths in an energy bin, averaged over the directions of Q, and divided by N and by the bin's width. Modes under 0.1 THz are left out.

### Polymorph S5

The phonons are the learned potential's, from a supercell of 1728 atoms. In each of 40 shells of Q, 0.25 1/Å thick, 100 vectors were drawn at random. The table gives S(Q, E) in thousandths of fm² per meV and atom, averaged over ranges of Q in 1/Å. Empty rows are skipped. Below the optical modes the scattering comes from few of the vectors, and is the least sure. Warming fills the low modes, but its thermal factor also weakens every one-phonon line, so the warm spectrum can lie under the cold one at high energies.

| Energy (meV) | 20 K, Q 0 to 2 | 20 K, Q 2 to 4 | 20 K, Q 4 to 6 | 20 K, Q 6 to 8 | 20 K, Q 8 to 10 | 300 K, Q 2 to 10 |
| --- | --- | --- | --- | --- | --- | --- |
| 0.0 to 1.4 | 2.7 | 46.7 | 253.7 | 295.1 | 727.5 | 861.7 |
| 1.4 to 2.9 | 13.1 | 291.5 | 639.0 | 1059.3 | 1648.2 | 1749.9 |
| 2.9 to 4.3 | 22.3 | 318.6 | 682.4 | 1249.0 | 1742.6 | 1504.9 |
| 4.3 to 5.8 | 23.0 | 234.2 | 564.7 | 1071.2 | 1425.6 | 970.0 |
| 5.8 to 7.2 | 24.1 | 235.3 | 587.1 | 1024.0 | 1421.2 | 776.2 |
| 7.2 to 8.6 | 22.3 | 204.5 | 493.4 | 872.2 | 1210.1 | 550.3 |
| 8.6 to 10.1 | 18.1 | 142.7 | 367.0 | 609.4 | 826.3 | 333.5 |
| 10.1 to 11.5 | 8.2 | 63.9 | 159.5 | 271.0 | 376.3 | 137.3 |
| 11.5 to 13.0 | 10.7 | 76.1 | 190.7 | 322.1 | 446.1 | 145.2 |
| 13.0 to 14.4 | 10.9 | 76.2 | 187.5 | 311.1 | 415.3 | 131.2 |
| 14.4 to 15.9 | 10.8 | 78.6 | 191.2 | 323.2 | 456.6 | 131.5 |
| 15.9 to 17.3 | 7.9 | 55.9 | 134.2 | 225.8 | 332.4 | 87.7 |
| 17.3 to 18.7 | 8.6 | 68.1 | 160.0 | 264.0 | 383.8 | 95.5 |
| 18.7 to 20.2 | 7.0 | 52.4 | 127.4 | 211.0 | 294.7 | 70.4 |
| 20.2 to 21.6 | 14.2 | 93.7 | 220.7 | 366.2 | 529.0 | 116.6 |
| 21.6 to 23.1 | 4.8 | 26.4 | 69.2 | 114.3 | 160.5 | 34.7 |
| 23.1 to 24.5 | 6.6 | 34.2 | 89.2 | 146.8 | 208.8 | 48.0 |
| 24.5 to 25.9 | 6.4 | 36.2 | 85.0 | 149.0 | 212.8 | 46.9 |
| 25.9 to 27.4 | 4.4 | 24.0 | 58.8 | 103.6 | 142.1 | 31.0 |
| 27.4 to 28.8 | 4.1 | 26.6 | 68.5 | 118.2 | 176.8 | 42.0 |
| 28.8 to 30.3 | 3.9 | 21.4 | 55.7 | 96.4 | 142.7 | 33.1 |
| 30.3 to 31.7 | 2.9 | 16.9 | 41.6 | 79.2 | 104.6 | 24.7 |
| 31.7 to 33.1 | 1.6 | 11.4 | 26.4 | 47.7 | 66.0 | 15.6 |
| 33.1 to 34.6 | 3.9 | 27.1 | 66.9 | 119.4 | 159.6 | 38.0 |
| 34.6 to 36.0 | 1.1 | 7.1 | 17.9 | 32.9 | 45.5 | 9.9 |
| 38.9 to 40.4 | 1.0 | 3.9 | 10.8 | 17.9 | 28.4 | 5.3 |
| 40.4 to 41.8 | 0.4 | 2.1 | 5.6 | 10.3 | 11.8 | 2.8 |
| 41.8 to 43.2 | 1.3 | 6.1 | 15.7 | 26.6 | 38.7 | 8.3 |
| 43.2 to 44.7 | 1.6 | 8.6 | 23.2 | 41.1 | 57.4 | 10.9 |
| 44.7 to 46.1 | 3.2 | 18.2 | 44.7 | 78.0 | 112.1 | 20.5 |
| 46.1 to 47.6 | 2.1 | 8.2 | 24.4 | 42.1 | 57.4 | 10.4 |
| 47.6 to 49.0 | 1.8 | 7.8 | 24.0 | 36.6 | 53.9 | 9.3 |
| 49.0 to 50.4 | 3.9 | 19.1 | 51.5 | 92.1 | 124.2 | 21.3 |
| 50.4 to 51.9 | 2.3 | 9.7 | 28.6 | 50.8 | 65.5 | 11.5 |
| 51.9 to 53.3 | 2.4 | 10.0 | 29.3 | 49.0 | 65.4 | 11.4 |
| 53.3 to 54.8 | 0.8 | 3.5 | 10.8 | 17.2 | 23.5 | 4.1 |
| 54.8 to 56.2 | 0.2 | 1.1 | 3.6 | 5.4 | 8.4 | 1.3 |

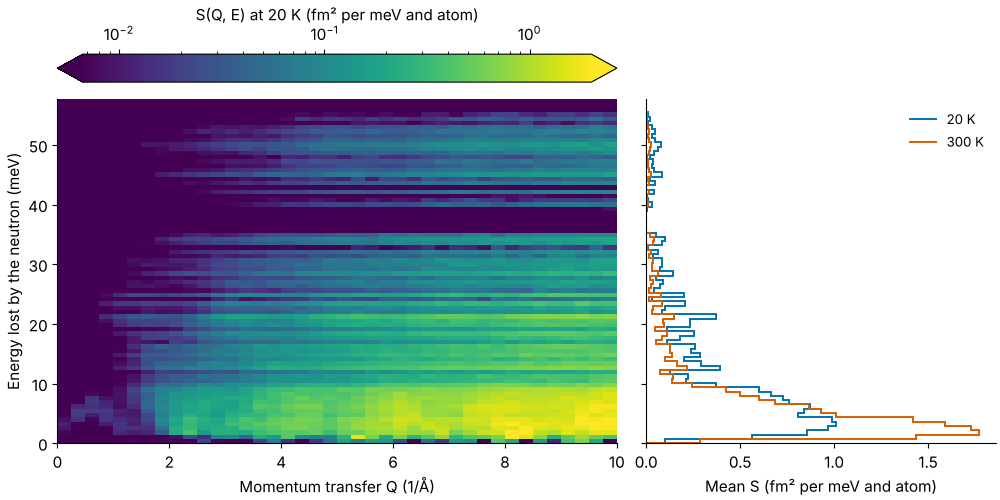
The coherent one-phonon scattering by a powder of S5 at 20 K (left, on a logarithmic scale), and its mean over Q from 2 to 10 1/Å at two temperatures (right). The speckle comes from sampling 100 vectors in each shell of Q.

These are the peaks of the mean spectrum at 20 K. A peak is a bin, 0.72 meV wide, that stands over three combined standard errors above the dip between it and any higher one. The search starts after the first bin that lies wholly above 0.1 THz, and at most the ten highest are listed. The spectrum is highest at 3.2 meV, with S = 1.0096 ±0.0182, but that bin doesn't pass this test, so the table omits it.

| Energy (meV) | THz | S (fm² per meV and atom) | Standard error of S over ten batches of directions |
| --- | --- | --- | --- |
| 12.6 | 3.05 | 0.3934 | ±0.0051 |
| 14.8 | 3.57 | 0.2851 | ±0.0051 |
| 18.4 | 4.44 | 0.2557 | ±0.0032 |
| 21.3 | 5.14 | 0.3704 | ±0.0038 |
| 23.4 | 5.66 | 0.2066 | ±0.0031 |
| 24.9 | 6.01 | 0.2012 | ±0.0021 |
| 27.0 | 6.53 | 0.0911 | ±0.0016 |
| 28.5 | 6.88 | 0.1413 | ±0.0038 |
| 29.9 | 7.23 | 0.0837 | ±0.0016 |
| 34.2 | 8.28 | 0.1009 | ±0.0019 |

### Limits

As a test, six supercells were drawn from the harmonic phonons' own distribution of displacements, with zero-point motion. This is the rms force that the harmonic constants miss in them, as a share of the whole, at the first of 100, 300 and 600 K where it passes 40%. The test's supercell is smaller than the phonons', and has harmonic constants of its own. A large share need not shift an element's mean frequency much.

| T (K) | All atoms of S5 | Cl | Nb | Ag |
| --- | --- | --- | --- | --- |
| 100 | 22% | 21% | 20% | 49% |
| 600 | 78% | 76% | 49% | 96% |

The bars cover the sampling alone. Incoherent scattering, absorption, scattering by several phonons and the modes' widths are left out, as is which Q and E an instrument can reach. With the force constants interpolated between the supercell's own wave vectors, S5 has imaginary modes down to 0.27i THz, which are left out of any sum that meets them. At q = (−1/15, −1/15, −2/15) in the conventional cell's reciprocal axes, interpolation gives 0.27i THz, and a supercell that holds that wave vector gives 0.17 THz. So that mode is an artefact of the interpolation. In S5 78% of the rms force at 600 K isn't harmonic, so its values at that temperature and above are rough. For Ag in S5 49% of the rms force isn't harmonic at 100 K, so that element's motion is rough from there. No separate long-range electric term is added to the phonons, so the splitting of longitudinal from transverse optical modes is missing at Γ and rough near it.

## Powder patterns and thermal motion of polymorph S5

DFT here is VASP in r²SCAN+rVV10.

The phonons here are calculated in the learned interatomic potential that was used for the structure search.

A powder pattern is how a laboratory would recognise the phase. The lines' places follow from the cell by Bragg's law, λ = 2d sin θ, and their strengths from the structure factor F = Σ f·exp(−2π² g·U·g)·exp(2πi g·r), summed over the atoms. Here g is the reciprocal vector of length 1/d, r an atom's place, U its tensor of mean square displacements, and f its scattering strength. For X-rays f starts at the atomic number and falls with sin θ/λ, and for neutrons it's a fixed length, which doesn't grow with the atomic number. Both come from standard tables for neutral, natural atoms. The wavelength is set to λ = 1.5406 Å (copper Kα₁) throughout.

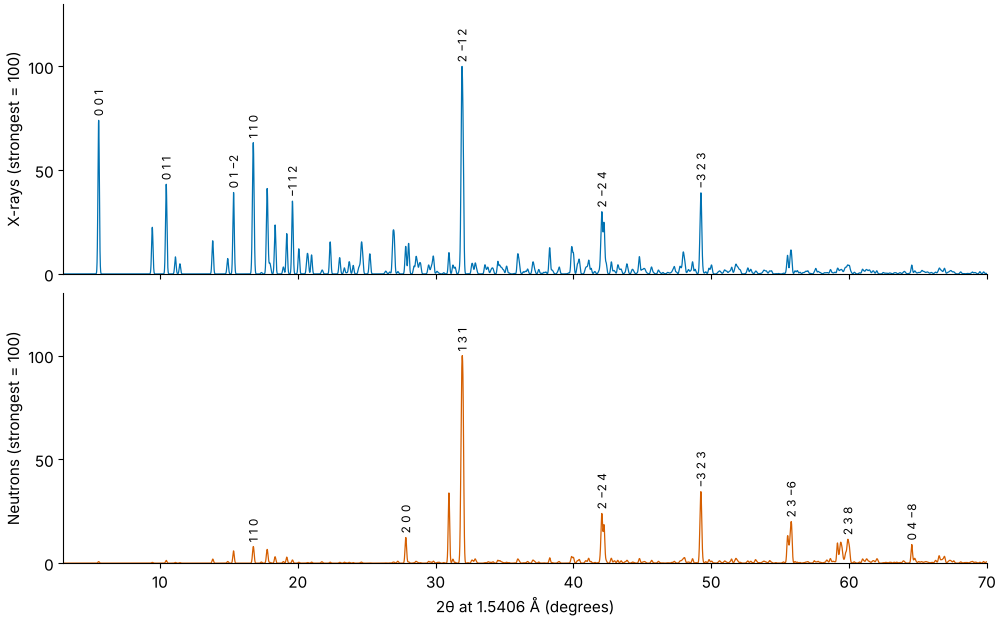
The calculated powder pattern of S5, for X-rays (top) and neutrons (bottom). Lines are given a full width of 0.12°, and some strong peaks are labelled, in the conventional cell of S5, by the reflection that adds the most at their top.

### Polymorph S5

DFT's static cell, in P1, has a = 6.292, b = 9.329 and c = 15.728 Å, with α = 84.3°, β = 89.7° and γ = 89.8°. The thermal strain comes from the learned potential's phonons in twelve strained cells. To first order it is the elastic compliance times Σ E·γ/V, where E is a mode's energy with its zero-point part, γ its Grüneisen tensor and V the volume. At 300 K that gives 1.69%, 0.81% and 1.60% along a, b and c. The cell then has a = 6.398, b = 9.405 and c = 15.980 Å, with α = 84.1°, β = 89.9° and γ = 90.2°, which is 4.1% larger in volume. The fractional coordinates are left as DFT's.

#### Thermal motion

An atom of mass m has U = Σ E·e·e*/(m·ω²), averaged over the mesh's wave vectors and summed over the branches, where E is a mode's energy with its zero-point part and e the atom's part of its eigenvector. These come from the learned potential's harmonic phonons, on a mesh of 12×8×4. A finite mesh misses a little of the longest waves' motion. At 300 K the distinct sites have the following, in Å², with B = 8π²U for the mean.

| Element and Wyckoff letter | x | y | z | Least U | Middle | Greatest | Mean U | B |
| --- | --- | --- | --- | --- | --- | --- | --- | --- |
| Cl a | 0.9749 | 0.7189 | 0.3011 | 0.0224 | 0.0515 | 0.0616 | 0.0452 | 3.57 |
| Cl a | 0.4080 | 0.2666 | 0.0749 | 0.0209 | 0.0315 | 0.0495 | 0.0340 | 2.68 |
| Cl a | 0.1508 | 0.7916 | 0.0859 | 0.0215 | 0.0386 | 0.0599 | 0.0400 | 3.16 |
| Cl a | 0.5859 | 0.9454 | 0.1574 | 0.0234 | 0.0394 | 0.0497 | 0.0375 | 2.96 |
| Cl a | 0.6780 | 0.2466 | 0.2971 | 0.0200 | 0.0370 | 0.0558 | 0.0376 | 2.97 |
| Cl a | 0.0973 | 0.0678 | 0.2069 | 0.0235 | 0.0308 | 0.0366 | 0.0303 | 2.39 |
| Cl a | 0.0931 | 0.4979 | 0.9415 | 0.0225 | 0.0413 | 0.0530 | 0.0389 | 3.07 |
| Cl a | 0.5188 | 0.4317 | 0.6623 | 0.0251 | 0.0443 | 0.0464 | 0.0386 | 3.05 |
| Cl a | 0.9634 | 0.8356 | 0.8671 | 0.0278 | 0.0359 | 0.0545 | 0.0394 | 3.11 |
| Cl a | 0.4796 | 0.1320 | 0.5134 | 0.0240 | 0.0346 | 0.0450 | 0.0345 | 2.73 |
| Cl a | 0.0075 | 0.0282 | 0.4663 | 0.0238 | 0.0450 | 0.0541 | 0.0409 | 3.23 |
| Cl a | 0.1811 | 0.9352 | 0.6638 | 0.0253 | 0.0481 | 0.0578 | 0.0437 | 3.45 |
| Cl a | 0.6312 | 0.6181 | 0.0089 | 0.0244 | 0.0475 | 0.0573 | 0.0430 | 3.40 |
| Cl a | 0.9869 | 0.3173 | 0.5929 | 0.0216 | 0.0500 | 0.0586 | 0.0434 | 3.43 |
| Cl a | 0.1156 | 0.2370 | 0.7970 | 0.0270 | 0.0360 | 0.0510 | 0.0380 | 3.00 |
| Cl a | 0.9588 | 0.5691 | 0.7367 | 0.0210 | 0.0261 | 0.0382 | 0.0284 | 2.24 |
| Cl a | 0.5201 | 0.5800 | 0.2293 | 0.0251 | 0.0440 | 0.0619 | 0.0437 | 3.45 |
| Cl a | 0.1174 | 0.3932 | 0.3805 | 0.0254 | 0.0369 | 0.0500 | 0.0374 | 2.96 |
| Cl a | 0.6422 | 0.5055 | 0.4363 | 0.0242 | 0.0475 | 0.0640 | 0.0452 | 3.57 |
| Cl a | 0.4606 | 0.9987 | 0.9446 | 0.0237 | 0.0477 | 0.0520 | 0.0411 | 3.25 |
| Cl a | 0.9820 | 0.1141 | 0.0019 | 0.0211 | 0.0350 | 0.0427 | 0.0329 | 2.60 |
| Cl a | 0.5021 | 0.7009 | 0.8044 | 0.0235 | 0.0429 | 0.0553 | 0.0406 | 3.20 |
| Cl a | 0.6625 | 0.0941 | 0.7337 | 0.0281 | 0.0421 | 0.0628 | 0.0443 | 3.50 |
| Cl a | 0.6552 | 0.3655 | 0.8653 | 0.0210 | 0.0277 | 0.0363 | 0.0283 | 2.24 |
| Cl a | 0.0031 | 0.4587 | 0.1759 | 0.0222 | 0.0272 | 0.0490 | 0.0328 | 2.59 |
| Cl a | 0.1518 | 0.6852 | 0.5217 | 0.0248 | 0.0436 | 0.0563 | 0.0416 | 3.28 |
| Cl a | 0.6334 | 0.7964 | 0.5816 | 0.0276 | 0.0398 | 0.0611 | 0.0429 | 3.38 |
| Cl a | 0.4308 | 0.8808 | 0.3792 | 0.0234 | 0.0356 | 0.0513 | 0.0368 | 2.90 |
| Nb a | 0.8098 | 0.4951 | 0.3077 | 0.0218 | 0.0255 | 0.0265 | 0.0246 | 1.94 |
| Nb a | 0.2951 | 0.0175 | 0.0720 | 0.0208 | 0.0235 | 0.0250 | 0.0231 | 1.83 |
| Nb a | 0.7997 | 0.6184 | 0.8802 | 0.0198 | 0.0248 | 0.0324 | 0.0257 | 2.03 |
| Nb a | 0.3235 | 0.9010 | 0.5336 | 0.0217 | 0.0274 | 0.0311 | 0.0267 | 2.11 |
| Nb a | 0.8171 | 0.3142 | 0.7197 | 0.0194 | 0.0272 | 0.0316 | 0.0261 | 2.06 |
| Ag a | 0.2867 | 0.1619 | 0.3362 | 0.0372 | 0.0446 | 0.0746 | 0.0521 | 4.12 |
| Ag a | 0.8075 | 0.9625 | 0.3346 | 0.0405 | 0.0576 | 0.1347 | 0.0776 | 6.13 |
| Ag a | 0.8016 | 0.2782 | 0.1021 | 0.0297 | 0.0438 | 0.1619 | 0.0784 | 6.19 |

| T (K) | Mean U of Cl | Mean U of Nb | Mean U of Ag |
| --- | --- | --- | --- |
| 0 | 0.0046 | 0.0021 | 0.0042 |
| 100 | 0.0138 | 0.0087 | 0.0235 |
| 200 | 0.0260 | 0.0169 | 0.0464 |
| 300 | 0.0386 | 0.0252 | 0.0694 |
| 400 | 0.0513 | 0.0336 | 0.0925 |
| 600 | 0.0767 | 0.0503 | 0.1386 |
| 900 | 0.1149 | 0.0753 | 0.2079 |

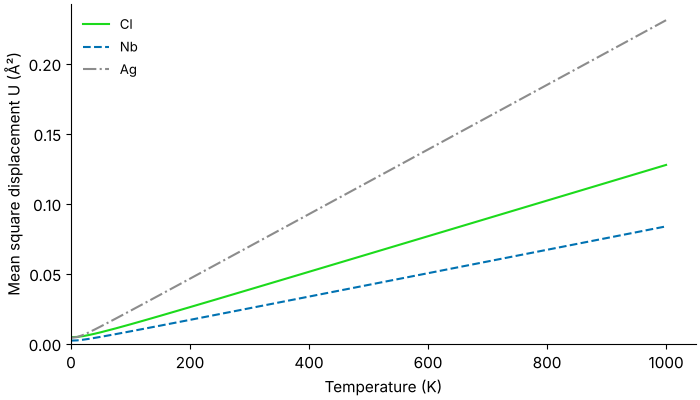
The harmonic mean square displacement along one direction in S5, averaged over directions and over each element's atoms. What remains at 0 K is zero-point motion.

#### The strongest X-ray line, worked through

For 0 0 1, d = 15.8948 Å, so 2θ = 5.56° and sin θ/λ = 0.0315 per Å. Each element's sum is over its atoms in the calculated cell of 36, and holds their phases and thermal factors.

| Element | f (electrons) | Sum, real part | Imaginary part |
| --- | --- | --- | --- |
| Cl | 16.80 | 0.099 | −0.458 |
| Nb | 40.56 | 0.108 | −0.502 |
| Ag | 46.65 | −0.223 | 2.301 |

Adding f times each sum gives |F| = 79.4 electrons. The line's strength is |F|² times the number of equivalent reflections, 2, times the Lorentz and polarisation factor (1 + cos²2θ)/(sin²θ·cos θ) = 848.6. Neutrons have the same form without the factor 1 + cos²2θ.

#### Lines

From 2θ = 3.1° to 70°, 313 distinct reflections reach 1% of the strongest for X-rays or for neutrons. These are the 150 strongest. Reflections that overlap are listed apart.

| h k l | d (Å) | 2θ (°) | Equivalents | X-ray F (electrons) | X-ray strength (strongest = 100) | Neutron F (fm) | Neutron strength (strongest = 100) |
| --- | --- | --- | --- | --- | --- | --- | --- |
| 0 0 1 | 15.8948 | 5.56 | 2 | 79.4 | 100.0 | 5.7 | 2.1 |
| 0 1 0 | 9.3545 | 9.45 | 2 | 74.6 | 30.4 | 6.8 | 1.0 |
| 0 1 1 | 8.4522 | 10.46 | 2 | 114.6 | 58.4 | 14.3 | 3.7 |
| 0 0 2 | 7.9474 | 11.12 | 2 | 53.2 | 11.1 | 7.7 | 0.9 |
| 0 1 −1 | 7.7212 | 11.45 | 2 | 42.3 | 6.6 | 7.0 | 0.7 |
| 1 0 0 | 6.3984 | 13.83 | 2 | 87.5 | 19.3 | 16.1 | 2.7 |
| 0 1 2 | 6.3908 | 13.85 | 2 | 30.9 | 2.4 | 16.6 | 2.8 |
| 1 0 1 | 5.9412 | 14.90 | 2 | 38.6 | 3.2 | 7.6 | 0.5 |
| 1 0 −1 | 5.9299 | 14.93 | 2 | 57.6 | 7.2 | 14.2 | 1.8 |
| 0 1 −2 | 5.7700 | 15.34 | 2 | 161.1 | 53.0 | 44.3 | 16.4 |
| 0 0 3 | 5.2983 | 16.72 | 2 | 75.9 | 9.9 | 5.3 | 0.2 |
| 1 −1 0 | 5.2890 | 16.75 | 2 | 149.5 | 38.1 | 38.3 | 10.3 |
| 1 1 0 | 5.2734 | 16.80 | 2 | 175.0 | 51.9 | 45.6 | 14.6 |
| 1 0 2 | 4.9906 | 17.76 | 2 | 141.9 | 30.5 | 39.9 | 10.0 |
| 1 0 −2 | 4.9772 | 17.81 | 2 | 145.0 | 31.7 | 41.1 | 10.6 |
| 1 −1 1 | 4.9362 | 17.96 | 2 | 60.2 | 5.4 | 10.3 | 0.6 |
| 1 1 −1 | 4.9171 | 18.03 | 2 | 47.8 | 3.4 | 9.8 | 0.6 |
| 0 1 3 | 4.8288 | 18.36 | 2 | 150.2 | 31.9 | 38.2 | 8.6 |
| 0 2 0 | 4.6773 | 18.96 | 2 | 58.5 | 4.5 | 19.6 | 2.1 |
| 0 2 1 | 4.6179 | 19.20 | 2 | 142.7 | 26.2 | 38.7 | 8.1 |
| 1 1 2 | 4.5217 | 19.62 | 2 | 137.1 | 23.2 | 21.4 | 2.4 |
| −1 1 2 | 4.5216 | 19.62 | 2 | 140.2 | 24.3 | 19.1 | 1.9 |
| 0 1 −3 | 4.4188 | 20.08 | 2 | 118.1 | 16.4 | 15.4 | 1.2 |
| 1 −1 2 | 4.2935 | 20.67 | 2 | 93.2 | 9.6 | 11.0 | 0.6 |
| 1 1 −2 | 4.2766 | 20.75 | 2 | 90.3 | 9.0 | 11.3 | 0.6 |
| 0 2 2 | 4.2261 | 21.00 | 2 | 107.5 | 12.4 | 17.7 | 1.4 |
| 0 0 4 | 3.9737 | 22.36 | 2 | 148.9 | 20.8 | 18.0 | 1.3 |
| 0 2 −2 | 3.8606 | 23.02 | 2 | 69.1 | 4.2 | 7.3 | 0.2 |
| 1 1 3 | 3.8559 | 23.05 | 2 | 61.9 | 3.4 | 8.9 | 0.3 |
| −1 1 3 | 3.8527 | 23.07 | 2 | 66.0 | 3.8 | 13.2 | 0.7 |
| 0 1 4 | 3.8013 | 23.38 | 2 | 67.8 | 3.9 | 18.7 | 1.3 |
| −1 2 1 | 3.7487 | 23.72 | 2 | 77.3 | 5.0 | 14.6 | 0.8 |
| 1 2 1 | 3.7404 | 23.77 | 2 | 71.1 | 4.2 | 11.6 | 0.5 |
| 0 2 3 | 3.7010 | 24.03 | 2 | 83.0 | 5.6 | 15.1 | 0.8 |
| 1 −1 3 | 3.6424 | 24.42 | 2 | 62.8 | 3.1 | 2.8 | 0.0 |
| 1 1 −3 | 3.6296 | 24.51 | 2 | 71.7 | 4.0 | 9.1 | 0.3 |
| 1 −2 1 | 3.6130 | 24.62 | 2 | 151.4 | 17.6 | 20.2 | 1.4 |
| 1 2 −1 | 3.6005 | 24.71 | 2 | 116.5 | 10.4 | 7.2 | 0.2 |
| 0 1 −4 | 3.5287 | 25.22 | 2 | 70.7 | 3.7 | 4.1 | 0.1 |
| −1 2 2 | 3.5286 | 25.22 | 2 | 77.6 | 4.4 | 3.9 | 0.0 |
| 1 2 2 | 3.5240 | 25.25 | 2 | 89.0 | 5.8 | 6.9 | 0.2 |
| 1 −2 2 | 3.3113 | 26.90 | 2 | 188.1 | 22.6 | 20.2 | 1.2 |
| 1 2 −2 | 3.2998 | 27.00 | 2 | 187.4 | 22.2 | 19.7 | 1.1 |
| −1 2 3 | 3.2045 | 27.82 | 2 | 109.9 | 7.2 | 61.1 | 9.8 |
| 1 2 3 | 3.2028 | 27.83 | 2 | 105.2 | 6.6 | 63.8 | 10.7 |
| 2 0 0 | 3.1992 | 27.87 | 2 | 95.4 | 5.4 | 78.8 | 16.3 |
| 0 0 5 | 3.1790 | 28.05 | 2 | 184.6 | 19.9 | 25.4 | 1.7 |
| 2 0 1 | 3.1380 | 28.42 | 2 | 69.2 | 2.7 | 14.7 | 0.6 |
| 0 3 1 | 3.1213 | 28.58 | 2 | 102.2 | 5.9 | 28.9 | 2.1 |
| 0 3 0 | 3.1182 | 28.60 | 2 | 95.7 | 5.1 | 11.1 | 0.3 |
| 0 1 5 | 3.1092 | 28.69 | 2 | 96.1 | 5.1 | 20.6 | 1.1 |
| 1 −1 4 | 3.0947 | 28.83 | 2 | 99.0 | 5.4 | 10.3 | 0.3 |
| 1 1 −4 | 3.0852 | 28.92 | 2 | 101.5 | 5.6 | 15.1 | 0.6 |
| 2 1 0 | 3.0241 | 29.51 | 2 | 93.7 | 4.6 | 29.4 | 2.0 |
| 0 3 −1 | 3.0019 | 29.74 | 2 | 89.3 | 4.1 | 10.0 | 0.2 |
| −2 1 1 | 2.9934 | 29.82 | 2 | 90.6 | 4.2 | 14.8 | 0.5 |
| 2 1 1 | 2.9906 | 29.85 | 2 | 119.6 | 7.3 | 31.0 | 2.2 |
| 0 2 −4 | 2.8850 | 30.97 | 2 | 171.7 | 13.9 | 208.8 | 94.0 |
| 1 2 4 | 2.8588 | 31.26 | 2 | 85.7 | 3.4 | 44.0 | 4.1 |
| 1 0 −5 | 2.8438 | 31.43 | 2 | 89.4 | 3.7 | 22.9 | 1.1 |
| −1 3 1 | 2.8082 | 31.84 | 2 | 179.6 | 14.3 | 183.9 | 69.2 |
| 1 −3 0 | 2.8065 | 31.86 | 2 | 113.6 | 5.7 | 32.1 | 2.1 |
| 2 −1 2 | 2.8026 | 31.91 | 2 | 345.5 | 52.9 | 202.9 | 83.9 |
| 1 3 1 | 2.8024 | 31.91 | 2 | 328.3 | 47.7 | 202.9 | 83.9 |
| 1 1 5 | 2.7983 | 31.96 | 2 | 150.9 | 10.0 | 172.0 | 60.1 |
| −1 1 5 | 2.7947 | 32.00 | 2 | 372.0 | 60.9 | 222.1 | 100.0 |
| 2 1 −2 | 2.7932 | 32.02 | 2 | 156.6 | 10.8 | 171.6 | 59.6 |
| 2 0 3 | 2.7420 | 32.63 | 2 | 112.8 | 5.4 | 42.1 | 3.5 |
| 2 0 −3 | 2.7353 | 32.71 | 2 | 98.0 | 4.0 | 32.4 | 2.0 |
| 1 3 2 | 2.7217 | 32.88 | 2 | 103.9 | 4.5 | 46.2 | 4.1 |
| 1 3 −1 | 2.7139 | 32.98 | 2 | 79.8 | 2.6 | 25.0 | 1.2 |
| −2 1 3 | 2.6659 | 33.59 | 2 | 103.0 | 4.2 | 14.3 | 0.4 |
| 2 −1 3 | 2.5960 | 34.52 | 2 | 146.5 | 8.0 | 46.7 | 3.8 |
| 2 1 −3 | 2.5867 | 34.65 | 2 | 107.2 | 4.3 | 28.3 | 1.4 |
| 2 2 2 | 2.5490 | 35.18 | 2 | 93.7 | 3.1 | 18.0 | 0.6 |
| 2 0 4 | 2.4953 | 35.96 | 2 | 186.6 | 11.9 | 56.3 | 5.2 |
| 2 0 −4 | 2.4886 | 36.06 | 2 | 146.2 | 7.2 | 41.0 | 2.7 |
| −1 1 6 | 2.4237 | 37.06 | 2 | 125.3 | 5.0 | 44.9 | 3.1 |
| 2 2 3 | 2.4196 | 37.13 | 2 | 97.2 | 3.0 | 29.4 | 1.3 |
| 0 3 5 | 2.3506 | 38.26 | 2 | 125.3 | 4.7 | 22.4 | 0.7 |
| 0 4 1 | 2.3489 | 38.29 | 2 | 208.5 | 12.9 | 67.0 | 6.5 |
| 0 4 2 | 2.3090 | 38.98 | 2 | 118.5 | 4.0 | 34.1 | 1.6 |
| 0 1 7 | 2.2607 | 39.84 | 2 | 123.2 | 4.1 | 45.3 | 2.8 |
| −1 2 6 | 2.2583 | 39.89 | 2 | 104.4 | 3.0 | 29.8 | 1.2 |
| 2 0 5 | 2.2581 | 39.89 | 2 | 191.7 | 10.0 | 56.9 | 4.4 |
| 2 0 −5 | 2.2519 | 40.01 | 2 | 215.7 | 12.6 | 73.8 | 7.3 |
| 2 −3 0 | 2.2365 | 40.29 | 2 | 120.8 | 3.9 | 41.2 | 2.3 |
| 2 3 0 | 2.2294 | 40.43 | 2 | 128.4 | 4.3 | 48.4 | 3.1 |
| 1 4 1 | 2.2030 | 40.93 | 2 | 104.0 | 2.8 | 38.4 | 1.9 |
| 1 4 0 | 2.1943 | 41.10 | 2 | 109.6 | 3.1 | 55.0 | 3.9 |
| 2 −3 1 | 2.1930 | 41.13 | 2 | 122.1 | 3.8 | 42.4 | 2.3 |
| 2 3 −1 | 2.1852 | 41.28 | 2 | 106.5 | 2.9 | 40.4 | 2.1 |
| 1 −4 1 | 2.1502 | 41.99 | 2 | 207.6 | 10.4 | 98.0 | 11.9 |
| 2 −2 4 | 2.1467 | 42.06 | 2 | 278.0 | 18.6 | 166.3 | 34.0 |
| 1 4 −1 | 2.1454 | 42.08 | 2 | 276.7 | 18.4 | 152.4 | 28.6 |
| 1 0 7 | 2.1418 | 42.16 | 2 | 184.6 | 8.2 | 99.7 | 12.2 |
| 2 2 −4 | 2.1383 | 42.23 | 2 | 245.9 | 14.5 | 123.2 | 18.6 |
| 1 0 −7 | 2.1381 | 42.23 | 2 | 253.7 | 15.4 | 150.3 | 27.6 |
| 0 2 7 | 2.1309 | 42.38 | 2 | 117.6 | 3.3 | 39.1 | 1.9 |
| 2 3 3 | 2.1129 | 42.76 | 2 | 139.8 | 4.5 | 54.2 | 3.5 |
| 1 −2 6 | 2.0908 | 43.24 | 2 | 126.7 | 3.6 | 23.1 | 0.6 |
| 3 −1 0 | 2.0809 | 43.45 | 2 | 110.4 | 2.7 | 48.4 | 2.7 |
| 0 4 −3 | 2.0623 | 43.86 | 2 | 117.3 | 3.0 | 18.2 | 0.4 |
| 3 0 2 | 2.0613 | 43.89 | 2 | 117.5 | 3.0 | 50.0 | 2.9 |
| −1 3 6 | 2.0212 | 44.81 | 2 | 116.9 | 2.9 | 45.3 | 2.3 |
| −1 2 7 | 2.0210 | 44.81 | 2 | 132.7 | 3.7 | 45.7 | 2.3 |
| 0 4 5 | 1.9840 | 45.69 | 2 | 119.6 | 2.9 | 52.0 | 2.9 |
| 3 −2 1 | 1.9192 | 47.33 | 2 | 154.6 | 4.4 | 48.0 | 2.3 |
| −2 3 5 | 1.8946 | 47.98 | 2 | 134.2 | 3.2 | 40.7 | 1.6 |
| 1 4 5 | 1.8945 | 47.98 | 2 | 153.3 | 4.2 | 51.7 | 2.6 |
| 2 4 1 | 1.8909 | 48.08 | 2 | 192.2 | 6.6 | 76.9 | 5.8 |
| 3 −2 2 | 1.8700 | 48.65 | 2 | 194.2 | 6.5 | 71.4 | 4.9 |
| 3 2 −2 | 1.8637 | 48.83 | 2 | 127.9 | 2.8 | 6.8 | 0.0 |
| 0 4 6 | 1.8505 | 49.20 | 2 | 325.4 | 17.9 | 194.7 | 35.6 |
| −3 2 3 | 1.8484 | 49.26 | 2 | 379.7 | 24.3 | 220.5 | 45.6 |
| 3 2 3 | 1.8474 | 49.29 | 2 | 347.9 | 20.4 | 194.7 | 35.5 |
| −2 1 7 | 1.8446 | 49.37 | 2 | 124.6 | 2.6 | 60.7 | 3.4 |
| 3 −1 4 | 1.8282 | 49.84 | 2 | 138.9 | 3.2 | 67.8 | 4.2 |
| −1 2 8 | 1.8213 | 50.04 | 2 | 147.9 | 3.6 | 50.7 | 2.3 |
| 3 2 4 | 1.7740 | 51.47 | 2 | 57.6 | 0.5 | 63.8 | 3.5 |
| 2 −4 3 | 1.7364 | 52.67 | 2 | 151.5 | 3.3 | 53.7 | 2.4 |
| 0 4 7 | 1.7202 | 53.20 | 2 | 81.0 | 0.9 | 69.3 | 4.0 |
| 1 −5 3 | 1.6533 | 55.54 | 2 | 278.7 | 10.0 | 202.3 | 31.5 |
| 2 −3 6 | 1.6513 | 55.61 | 2 | 25.1 | 0.1 | 97.9 | 7.4 |
| 1 5 −3 | 1.6501 | 55.66 | 2 | 44.3 | 0.3 | 106.4 | 8.7 |
| 1 −1 9 | 1.6476 | 55.75 | 2 | 276.7 | 9.8 | 198.6 | 30.2 |
| 2 3 −6 | 1.6455 | 55.82 | 2 | 282.0 | 10.1 | 203.2 | 31.6 |
| 1 1 −9 | 1.6450 | 55.84 | 2 | 47.8 | 0.3 | 124.3 | 11.8 |
| 3 3 −4 | 1.5728 | 58.65 | 2 | 135.9 | 2.1 | 76.1 | 4.1 |
| 0 6 2 | 1.5606 | 59.15 | 2 | 56.7 | 0.4 | 118.6 | 9.8 |
| 3 −4 1 | 1.5603 | 59.17 | 2 | 55.6 | 0.3 | 127.9 | 11.4 |
| −1 5 6 | 1.5603 | 59.17 | 2 | 126.6 | 1.8 | 84.6 | 5.0 |
| 3 0 7 | 1.5567 | 59.32 | 2 | 68.8 | 0.5 | 119.8 | 10.0 |
| 3 4 −1 | 1.5549 | 59.39 | 2 | 29.5 | 0.1 | 112.8 | 8.8 |
| 0 2 10 | 1.5546 | 59.40 | 2 | 99.1 | 1.1 | 138.1 | 13.2 |
| 3 0 −7 | 1.5525 | 59.50 | 2 | 67.5 | 0.5 | 144.5 | 14.5 |
| 1 4 8 | 1.5501 | 59.59 | 2 | 64.2 | 0.5 | 62.9 | 2.7 |
| −2 5 4 | 1.5461 | 59.77 | 2 | 159.1 | 2.8 | 129.4 | 11.5 |
| 2 5 4 | 1.5438 | 59.86 | 2 | 64.9 | 0.5 | 96.0 | 6.3 |
| 4 −1 2 | 1.5430 | 59.90 | 2 | 51.0 | 0.3 | 113.2 | 8.8 |
| 2 3 8 | 1.5424 | 59.92 | 2 | 166.0 | 3.0 | 121.2 | 10.1 |
| −2 3 8 | 1.5416 | 59.96 | 2 | 63.7 | 0.4 | 114.6 | 9.0 |
| 4 1 −2 | 1.5399 | 60.03 | 2 | 198.0 | 4.2 | 150.9 | 15.6 |
| −4 1 3 | 1.5181 | 60.98 | 2 | 151.4 | 2.4 | 85.9 | 4.9 |
| 0 4 −8 | 1.4425 | 64.55 | 2 | 241.0 | 5.3 | 197.1 | 23.9 |
| 2 3 9 | 1.4384 | 64.76 | 2 | 133.4 | 1.6 | 88.1 | 4.7 |
| −2 6 2 | 1.4041 | 66.54 | 2 | 155.6 | 2.1 | 112.6 | 7.5 |
| 2 2 10 | 1.3992 | 66.81 | 2 | 98.5 | 0.8 | 84.5 | 4.2 |
| −2 2 10 | 1.3974 | 66.91 | 2 | 109.3 | 1.0 | 78.2 | 3.6 |
| 4 2 −4 | 1.3966 | 66.95 | 2 | 166.6 | 2.4 | 98.0 | 5.6 |

### Limits

As a test, six supercells were drawn from the harmonic phonons' own distribution of displacements, with zero-point motion. This is the rms force that the harmonic constants miss in them, as a share of the whole, at the first of 100, 300 and 600 K where it passes 40%. The test's supercell is smaller than the phonons', and has harmonic constants of its own. A large share need not shift an element's mean frequency much.

| T (K) | All atoms of S5 | Cl | Nb | Ag |
| --- | --- | --- | --- | --- |
| 100 | 22% | 21% | 20% | 49% |
| 600 | 78% | 76% | 49% | 96% |

Texture, absorption, anomalous scattering and diffuse scattering are left out. With the force constants interpolated between the supercell's own wave vectors, S5 has imaginary modes down to 0.27i THz, which are left out of any sum that meets them. At q = (−1/15, −1/15, −2/15) in the conventional cell's reciprocal axes, interpolation gives 0.27i THz, and a supercell that holds that wave vector gives 0.17 THz. So that mode is an artefact of the interpolation. In S5 78% of the rms force at 600 K isn't harmonic, so its values at that temperature and above are rough. For Ag in S5 49% of the rms force isn't harmonic at 100 K, so that element's motion is rough from there. No separate long-range electric term is added to the phonons, so the splitting of longitudinal from transverse optical modes is missing at Γ and rough near it.

## Local structure and the atoms' vibrations of polymorph S5

The phonons here are calculated in the learned interatomic potential that was used for the structure search.

Total scattering and X-ray absorption fine structure see distances between atoms, blurred by vibration. Neighbours tend to move together, so the blur is less than their separate motions would give. For two atoms joined by the unit vector d, the mean square relative displacement is σ² = d·U₁·d + d·U₂·d − 2⟨(d·u₁)(d·u₂)⟩, where U is an atom's own mean square displacement and the last term is summed over all the phonons with their phases.

### Polymorph S5

The phonons are the learned potential's, from a supercell of 1728 atoms and a mesh of 12×8×4 wave vectors. Distances are those of its static structure, with no thermal expansion.

#### Near contacts

Each row is a set of contacts that symmetry makes equal, in the first shell of its two elements. Two elements are listed if their shortest distance is within 1.25 times the larger of their nearest-neighbour distances. A shell ends at the widest gap in their distances that begins within 1.35 times the shortest. σ² is in Å². The last column is the share of the two atoms' separate motion at 300 K that their moving together removes.

| Pair | Length (Å) | In the primitive cell | σ² at 20 K | σ² at 100 K | σ² at 200 K | σ² at 300 K | σ² at 450 K | σ² at 600 K | Correlation |
| --- | --- | --- | --- | --- | --- | --- | --- | --- | --- |
| Nb–Cl | 2.242 | 1 | 0.0016 | 0.0016 | 0.0018 | 0.0021 | 0.0028 | 0.0035 | 96% |
| Nb–Cl | 2.255 | 1 | 0.0016 | 0.0016 | 0.0018 | 0.0022 | 0.0029 | 0.0037 | 96% |
| Nb–Cl | 2.255 | 1 | 0.0016 | 0.0016 | 0.0018 | 0.0022 | 0.0029 | 0.0037 | 96% |
| Nb–Cl | 2.256 | 1 | 0.0016 | 0.0017 | 0.0019 | 0.0022 | 0.0030 | 0.0038 | 95% |
| Nb–Cl | 2.263 | 1 | 0.0016 | 0.0017 | 0.0019 | 0.0023 | 0.0031 | 0.0039 | 96% |
| Nb–Cl | 2.264 | 1 | 0.0016 | 0.0017 | 0.0019 | 0.0023 | 0.0030 | 0.0038 | 96% |
| Nb–Cl | 2.265 | 1 | 0.0017 | 0.0017 | 0.0019 | 0.0023 | 0.0031 | 0.0039 | 95% |
| Nb–Cl | 2.267 | 1 | 0.0016 | 0.0017 | 0.0019 | 0.0023 | 0.0030 | 0.0038 | 95% |
| Nb–Cl | 2.269 | 1 | 0.0016 | 0.0017 | 0.0019 | 0.0023 | 0.0030 | 0.0038 | 95% |
| Nb–Cl | 2.281 | 1 | 0.0017 | 0.0017 | 0.0020 | 0.0024 | 0.0032 | 0.0040 | 95% |
| Nb–Cl | 2.297 | 1 | 0.0017 | 0.0018 | 0.0020 | 0.0024 | 0.0032 | 0.0041 | 96% |
| Nb–Cl | 2.299 | 1 | 0.0017 | 0.0018 | 0.0020 | 0.0025 | 0.0033 | 0.0042 | 95% |
| Nb–Cl | 2.300 | 1 | 0.0017 | 0.0018 | 0.0020 | 0.0025 | 0.0033 | 0.0042 | 95% |
| Nb–Cl | 2.301 | 1 | 0.0017 | 0.0018 | 0.0020 | 0.0025 | 0.0034 | 0.0043 | 95% |
| Nb–Cl | 2.302 | 1 | 0.0018 | 0.0018 | 0.0021 | 0.0026 | 0.0034 | 0.0044 | 95% |
| Nb–Cl | 2.310 | 1 | 0.0018 | 0.0019 | 0.0023 | 0.0029 | 0.0040 | 0.0051 | 94% |
| Nb–Cl | 2.311 | 1 | 0.0019 | 0.0021 | 0.0026 | 0.0033 | 0.0045 | 0.0058 | 93% |
| Nb–Cl | 2.333 | 1 | 0.0019 | 0.0020 | 0.0024 | 0.0030 | 0.0042 | 0.0053 | 94% |
| Nb–Cl | 2.368 | 1 | 0.0021 | 0.0023 | 0.0030 | 0.0039 | 0.0055 | 0.0071 | 91% |
| Nb–Cl | 2.393 | 1 | 0.0022 | 0.0024 | 0.0030 | 0.0039 | 0.0055 | 0.0071 | 92% |
| Nb–Cl | 2.427 | 1 | 0.0023 | 0.0025 | 0.0032 | 0.0042 | 0.0059 | 0.0077 | 91% |
| Nb–Cl | 2.436 | 1 | 0.0024 | 0.0027 | 0.0036 | 0.0048 | 0.0067 | 0.0087 | 90% |
| Nb–Cl | 2.463 | 1 | 0.0028 | 0.0036 | 0.0053 | 0.0074 | 0.0107 | 0.0140 | 84% |
| Nb–Cl | 2.479 | 1 | 0.0027 | 0.0034 | 0.0050 | 0.0069 | 0.0099 | 0.0130 | 87% |
| Nb–Cl | 2.543 | 1 | 0.0029 | 0.0035 | 0.0052 | 0.0072 | 0.0104 | 0.0137 | 85% |
| Nb–Cl | 2.545 | 1 | 0.0029 | 0.0036 | 0.0053 | 0.0073 | 0.0106 | 0.0139 | 85% |
| Nb–Cl | 2.548 | 1 | 0.0031 | 0.0042 | 0.0065 | 0.0091 | 0.0132 | 0.0174 | 81% |
| Nb–Cl | 2.553 | 1 | 0.0029 | 0.0036 | 0.0053 | 0.0074 | 0.0107 | 0.0140 | 87% |
| Nb–Cl | 2.569 | 1 | 0.0030 | 0.0037 | 0.0056 | 0.0078 | 0.0112 | 0.0147 | 86% |
| Nb–Cl | 2.577 | 1 | 0.0031 | 0.0038 | 0.0057 | 0.0079 | 0.0114 | 0.0151 | 83% |
| Ag–Cl | 2.515 | 1 | 0.0033 | 0.0045 | 0.0072 | 0.0102 | 0.0149 | 0.0197 | 83% |
| Ag–Cl | 2.526 | 1 | 0.0034 | 0.0052 | 0.0086 | 0.0123 | 0.0181 | 0.0239 | 88% |
| Ag–Cl | 2.530 | 1 | 0.0034 | 0.0044 | 0.0069 | 0.0097 | 0.0141 | 0.0187 | 85% |
| Ag–Cl | 2.530 | 1 | 0.0033 | 0.0046 | 0.0074 | 0.0104 | 0.0152 | 0.0201 | 88% |
| Ag–Cl | 2.567 | 1 | 0.0037 | 0.0052 | 0.0084 | 0.0121 | 0.0177 | 0.0234 | 86% |
| Ag–Cl | 2.576 | 1 | 0.0037 | 0.0052 | 0.0085 | 0.0122 | 0.0179 | 0.0236 | 83% |
| Ag–Cl | 2.613 | 1 | 0.0044 | 0.0074 | 0.0128 | 0.0186 | 0.0276 | 0.0365 | 79% |
| Ag–Cl | 2.621 | 1 | 0.0044 | 0.0081 | 0.0143 | 0.0208 | 0.0308 | 0.0408 | 81% |
| Ag–Cl | 2.633 | 1 | 0.0042 | 0.0069 | 0.0118 | 0.0170 | 0.0251 | 0.0333 | 78% |
| Ag–Cl | 2.769 | 1 | 0.0063 | 0.0130 | 0.0238 | 0.0351 | 0.0523 | 0.0695 | 66% |
| Ag–Cl | 2.837 | 1 | 0.0088 | 0.0270 | 0.0519 | 0.0773 | 0.1155 | 0.1538 | 32% |
| Ag–Cl | 2.880 | 1 | 0.0083 | 0.0247 | 0.0474 | 0.0705 | 0.1054 | 0.1403 | 50% |
| Ag–Cl | 2.920 | 1 | 0.0093 | 0.0266 | 0.0510 | 0.0759 | 0.1135 | 0.1511 | 40% |
| Ag–Cl | 2.960 | 1 | 0.0108 | 0.0325 | 0.0629 | 0.0937 | 0.1402 | 0.1867 | 23% |
| Ag–Cl | 3.060 | 1 | 0.0112 | 0.0343 | 0.0666 | 0.0992 | 0.1484 | 0.1977 | 41% |
| Ag–Cl | 3.224 | 1 | 0.0089 | 0.0234 | 0.0446 | 0.0663 | 0.0990 | 0.1318 | 26% |
| Ag–Cl | 3.322 | 1 | 0.0097 | 0.0313 | 0.0608 | 0.0906 | 0.1355 | 0.1805 | 16% |
| Ag–Cl | 3.342 | 1 | 0.0115 | 0.0353 | 0.0684 | 0.1020 | 0.1527 | 0.2033 | 24% |

Where a shell is narrow, a measurement sees its thermal σ² and the static variance of its lengths added together. By kind, and split at any gap of over 0.2 Å, these are:

| Pair | Contacts in the primitive cell | Mean length (Å) | Static variance (Å²) | Thermal σ² at 20 K (Å²) | At 300 K | Range of lengths (Å) | Range of σ² at 300 K |
| --- | --- | --- | --- | --- | --- | --- | --- |
| Nb–Cl | 30 | 2.366 | 0.0129 | 0.0021 | 0.0041 | 2.242 to 2.577 | 0.0021 to 0.0091 |
| Ag–Cl | 18 | 2.801 | 0.0758 | 0.0066 | 0.0463 | 2.515 to 3.342 | 0.0097 to 0.1020 |

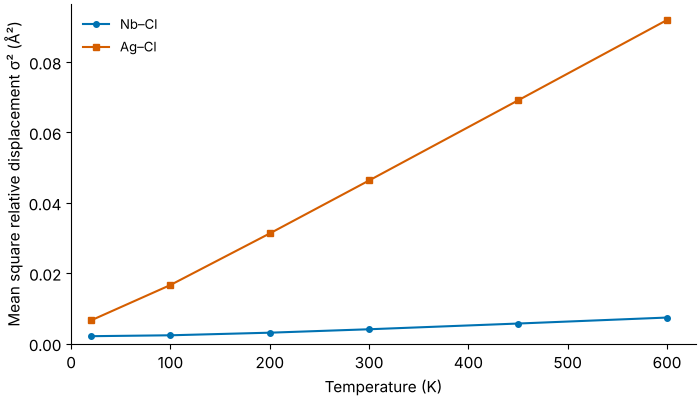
The mean σ² of each kind of near contact in S5. A stiff bond has a small value that rises slowly.

#### Pair distribution

Every pair within 13.5 Å adds a Gaussian of variance σ² at its distance. With ρᵢⱼ(r) the pairs of two elements per Å and per atom, each counted from both of its atoms, ρ the atoms per Å³ and w an element's weight, G(r) = Σ wᵢ·wⱼ·ρᵢⱼ(r)/(⟨w⟩²·r) − 4πr·ρ. Here ρ = 1/25.227. For X-rays w is taken as the atomic number, and for neutrons it is the natural element's scattering length in pymatgen's table. At 300 K, in 1/Å²:

| r (Å) | X-rays | neutrons |
| --- | --- | --- |
| 1.20 | −0.60 | −0.60 |
| 1.30 | −0.65 | −0.65 |
| 1.40 | −0.70 | −0.70 |
| 1.50 | −0.75 | −0.75 |
| 1.60 | −0.80 | −0.80 |
| 1.70 | −0.85 | −0.85 |
| 1.80 | −0.90 | −0.90 |
| 1.90 | −0.95 | −0.95 |
| 2.00 | −0.99 | −1.00 |
| 2.10 | −1.03 | −1.04 |
| 2.20 | 0.45 | −0.12 |
| 2.30 | 3.13 | 1.55 |
| 2.40 | 0.81 | 0.00 |
| 2.50 | 0.98 | −0.01 |
| 2.60 | 0.56 | −0.30 |
| 2.70 | −0.43 | −0.88 |
| 2.80 | −0.92 | −1.17 |
| 2.90 | −1.06 | −1.23 |
| 3.00 | −1.04 | −1.09 |
| 3.10 | −0.69 | −0.32 |
| 3.20 | 0.11 | 1.39 |
| 3.30 | 0.87 | 2.97 |
| 3.40 | 0.88 | 2.98 |
| 3.50 | 0.45 | 2.02 |
| 3.60 | 0.16 | 1.28 |
| 3.70 | 0.07 | 0.85 |
| 3.80 | 0.07 | 0.48 |
| 3.90 | 0.15 | 0.09 |
| 4.00 | 0.08 | −0.32 |
| 4.10 | −0.19 | −0.69 |
| 4.20 | −0.28 | −0.91 |
| 4.30 | −0.22 | −0.99 |
| 4.40 | −0.18 | −1.01 |
| 4.50 | −0.16 | −0.88 |
| 4.60 | −0.06 | −0.53 |
| 4.70 | −0.01 | −0.29 |
| 4.80 | −0.12 | −0.35 |
| 4.90 | −0.35 | −0.61 |
| 5.00 | −0.55 | −0.77 |
| 5.10 | −0.68 | −0.82 |
| 5.20 | −0.72 | −0.83 |
| 5.30 | −0.61 | −0.78 |
| 5.40 | −0.36 | −0.62 |
| 5.50 | −0.02 | −0.36 |
| 5.60 | 0.31 | −0.04 |
| 5.70 | 0.50 | 0.23 |
| 5.80 | 0.54 | 0.42 |
| 5.90 | 0.52 | 0.58 |
| 6.00 | 0.52 | 0.76 |
| 6.10 | 0.55 | 0.96 |
| 6.20 | 0.58 | 1.13 |
| 6.30 | 0.59 | 1.25 |
| 6.40 | 0.57 | 1.30 |
| 6.50 | 0.56 | 1.30 |
| 6.60 | 0.54 | 1.26 |
| 6.70 | 0.48 | 1.12 |
| 6.80 | 0.34 | 0.83 |
| 6.90 | 0.13 | 0.40 |
| 7.00 | −0.07 | −0.08 |
| 7.10 | −0.19 | −0.49 |
| 7.20 | −0.20 | −0.80 |
| 7.30 | −0.16 | −0.99 |
| 7.40 | −0.15 | −1.11 |
| 7.50 | −0.21 | −1.18 |
| 7.60 | −0.33 | −1.19 |
| 7.70 | −0.46 | −1.15 |
| 7.80 | −0.55 | −1.05 |
| 7.90 | −0.56 | −0.89 |
| 8.00 | −0.51 | −0.69 |

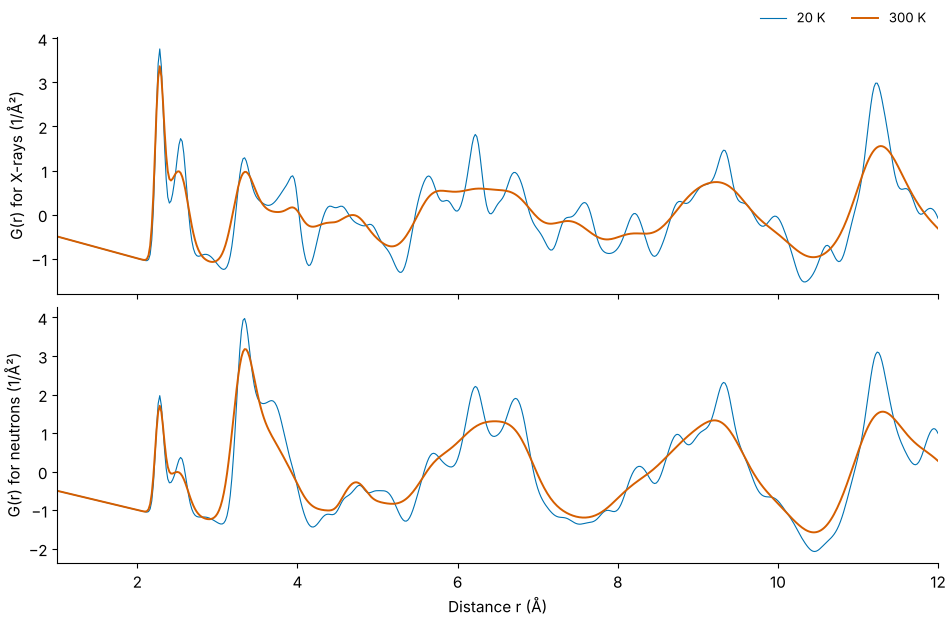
The reduced pair distribution function of S5 at 20 and 300 K, weighted for X-rays and for neutrons. The peaks' widths come from harmonic vibration alone, with no instrument's blur.

#### Kinetic energies and isotopes

An atom's kinetic energy K is half of its share of every mode's energy, and its mean force constant is its mass times its mean square angular frequency. K exceeds the classical 3kT/2 by an amount that, when hot, goes as the force constant over the mass, so among one element's sites the stiffest draws the heavy isotopes most. Modes too soft to count elsewhere are given their classical energy here. For a nominal isotope one unit heavier than the element's mean mass m, whether or not it has one, ln β = (K/kT − 3/2)/(m + 1), to first order in the mass. For the first site below at 300 K that is (42.259/25.852 − 1.5)/(35.45 + 1) = 3.69×10⁻³. Between two phases at equilibrium the difference of their 1000 ln β is the vibrational part of the fractionation, per thousand. In the heaviest elements the nucleus's size matters more.

| Element | Atoms | Nearest neighbour (Å) | K at 20 K (meV) | K at 300 K | K at 600 K | Force constant (N/m) | 1000 ln β at 300 K | At 600 K |
| --- | --- | --- | --- | --- | --- | --- | --- | --- |
| Cl | 1 | 2.311 | 17.443 | 42.259 | 79.347 | 102 | 3.69 | 0.95 |
| Cl | 1 | 2.427 | 17.023 | 41.811 | 79.102 | 87 | 3.22 | 0.82 |
| Cl | 1 | 2.269 | 16.995 | 42.423 | 79.445 | 108 | 3.87 | 1.00 |
| Cl | 1 | 2.310 | 16.392 | 42.011 | 79.220 | 95 | 3.43 | 0.88 |
| Cl | 1 | 2.463 | 16.183 | 41.444 | 78.912 | 77 | 2.83 | 0.72 |
| Cl | 1 | 2.548 | 16.435 | 41.411 | 78.892 | 75 | 2.79 | 0.71 |
| Cl | 1 | 2.301 | 16.816 | 42.202 | 79.323 | 100 | 3.63 | 0.94 |
| Cl | 1 | 2.297 | 16.907 | 42.215 | 79.329 | 101 | 3.65 | 0.94 |
| Cl | 1 | 2.255 | 17.299 | 42.540 | 79.509 | 111 | 3.99 | 1.04 |
| Cl | 1 | 2.333 | 16.792 | 41.991 | 79.206 | 94 | 3.41 | 0.88 |
| Cl | 1 | 2.479 | 17.204 | 41.790 | 79.090 | 87 | 3.20 | 0.81 |
| Cl | 1 | 2.264 | 16.778 | 42.386 | 79.427 | 107 | 3.83 | 0.99 |
| Cl | 1 | 2.265 | 16.672 | 42.370 | 79.419 | 106 | 3.81 | 0.99 |
| Cl | 1 | 2.242 | 17.286 | 42.678 | 79.587 | 116 | 4.14 | 1.08 |
| Cl | 1 | 2.300 | 17.060 | 42.234 | 79.338 | 101 | 3.67 | 0.95 |
| Cl | 1 | 2.543 | 18.553 | 42.094 | 79.243 | 95 | 3.52 | 0.90 |
| Cl | 1 | 2.281 | 16.656 | 42.270 | 79.362 | 103 | 3.71 | 0.96 |
| Cl | 1 | 2.393 | 17.125 | 41.886 | 79.143 | 90 | 3.30 | 0.84 |
| Cl | 1 | 2.267 | 16.537 | 42.332 | 79.399 | 105 | 3.77 | 0.98 |
| Cl | 1 | 2.256 | 16.855 | 42.446 | 79.460 | 108 | 3.89 | 1.01 |
| Cl | 1 | 2.368 | 17.520 | 42.037 | 79.223 | 94 | 3.46 | 0.88 |
| Cl | 1 | 2.299 | 16.698 | 42.181 | 79.312 | 100 | 3.61 | 0.93 |
| Cl | 1 | 2.255 | 16.961 | 42.475 | 79.475 | 109 | 3.92 | 1.02 |
| Cl | 1 | 2.553 | 18.375 | 42.017 | 79.203 | 93 | 3.44 | 0.87 |
| Cl | 1 | 2.436 | 17.383 | 41.894 | 79.144 | 90 | 3.31 | 0.84 |
| Cl | 1 | 2.302 | 16.548 | 42.109 | 79.274 | 98 | 3.54 | 0.91 |
| Cl | 1 | 2.263 | 16.953 | 42.442 | 79.456 | 108 | 3.89 | 1.01 |
| Cl | 1 | 2.530 | 16.891 | 41.578 | 78.978 | 80 | 2.97 | 0.75 |
| Nb | 1 | 2.267 | 18.132 | 42.750 | 79.609 | 306 | 1.64 | 0.42 |
| Nb | 1 | 2.256 | 18.409 | 42.915 | 79.699 | 320 | 1.70 | 0.44 |
| Nb | 1 | 2.255 | 18.816 | 43.207 | 79.857 | 343 | 1.82 | 0.47 |
| Nb | 1 | 2.263 | 18.592 | 43.045 | 79.768 | 330 | 1.76 | 0.46 |
| Nb | 1 | 2.242 | 19.006 | 43.322 | 79.920 | 353 | 1.87 | 0.49 |
| Ag | 1 | 2.567 | 6.479 | 39.266 | 77.802 | 42 | 0.17 | 0.04 |
| Ag | 1 | 2.526 | 6.452 | 39.302 | 77.820 | 45 | 0.19 | 0.05 |
| Ag | 1 | 2.515 | 6.548 | 39.340 | 77.840 | 49 | 0.20 | 0.05 |

### Limits

As a test, six supercells were drawn from the harmonic phonons' own distribution of displacements, with zero-point motion. This is the rms force that the harmonic constants miss in them, as a share of the whole, at the first of 100, 300 and 600 K where it passes 40%. The test's supercell is smaller than the phonons', and has harmonic constants of its own. A large share need not shift an element's mean frequency much.

| T (K) | All atoms of S5 | Cl | Nb | Ag |
| --- | --- | --- | --- | --- |
| 100 | 22% | 21% | 20% | 49% |
| 600 | 78% | 76% | 49% | 96% |

The motion is harmonic, so the peaks are symmetric. These values have no error bar of their own. With the force constants interpolated between the supercell's own wave vectors, S5 has imaginary modes down to 0.27i THz, which are left out of any sum that meets them. At q = (−1/15, −1/15, −2/15) in the conventional cell's reciprocal axes, interpolation gives 0.27i THz, and a supercell that holds that wave vector gives 0.17 THz. So that mode is an artefact of the interpolation. In S5 78% of the rms force at 600 K isn't harmonic, so its values at that temperature and above are rough. For Ag in S5 49% of the rms force isn't harmonic at 100 K, so that element's motion is rough from there. No separate long-range electric term is added to the phonons, so the splitting of longitudinal from transverse optical modes is missing at Γ and rough near it. The Ag–Cl shell has no clear end, as the next distance after 3.342 Å is 3.640 Å.

## Optical properties of Nb5Ag3Cl28 in polymorph S5

It is one ordered structure, in space group P1.

#### Set-up

The cell has 36 atoms, and these vectors in Å, which fix the axes x, y and z and all fractional coordinates: a₁ = (6.2920, -0.0046, -0.0211); a₂ = (0.0348, 9.3290, -0.0213); a₃ = (0.1433, 1.5914, 15.6465). The ground state is that of r²SCAN+rVV10 in VASP, at 600 eV on a 3×2×1 mesh, with 318 valence electrons.

```
       N       E                     dE             d eps       ncg     rms          rms(c)
DAV:   1    -0.397457555482E+03   -0.39746E+03   -0.11608E+01  2088   0.179E+01    0.373E+01
DAV:   2    -0.397261445993E+03    0.19611E+00   -0.10970E+00  2304   0.702E+00    0.206E+01
DAV:   3    -0.397314409248E+03   -0.52963E-01   -0.48199E-01  2344   0.482E+00    0.841E+00
DAV:   4    -0.397208730452E+03    0.10568E+00   -0.14447E-01  2232   0.268E+00    0.357E+00
DAV:   5    -0.397211948723E+03   -0.32183E-02   -0.34523E-02  2184   0.953E-01    0.206E+00
DAV:   6    -0.397212555035E+03   -0.60631E-03   -0.58151E-03  2384   0.350E-01    0.144E+00
DAV:   7    -0.397212953732E+03   -0.39870E-03   -0.17275E-03  2248   0.229E-01    0.136E+00
DAV:   8    -0.397212666734E+03    0.28700E-03   -0.79171E-04  2256   0.163E-01    0.263E-01
DAV:   9    -0.397212644949E+03    0.21785E-04   -0.19260E-04  1880   0.416E-02    0.139E-01
DAV:  10    -0.397212626243E+03    0.18706E-04   -0.43708E-05  1456   0.241E-02    0.772E-02
DAV:  11    -0.397212623607E+03    0.26358E-05   -0.62708E-05  1720   0.266E-02
   1 F= -.39721262E+03 E0= -.39721262E+03  d E =-.199355E-28
```

Its density was then held while many empty bands were found on other meshes. ε₂ is the sum of the squared dipoles of all the vertical transitions at each energy, integrated by tetrahedra, and ε₁ follows from it by the Kramers–Kronig relation. This treats electrons and holes as independent, so it has no excitons, no local fields and no transitions that need a phonon. These are the optical run's main settings.

```
ENCUT = 600
NBANDS = 418
ISMEAR = -5
SIGMA = 0.03
METAGGA = R2SCAN
LUSE_VDW = True
BPARAM = 11.95
CPARAM = 0.0093
ICHARG = 11
LOPTICS = True
OMEGAMAX = 120
NEDOS = 12001
CSHIFT = 1e-06
```

#### Convergence

On the 3×2×2 mesh VASP's real part begins with the static tensor:

```
  frequency dependent      REAL DIELECTRIC FUNCTION (independent particle, no local field effects) density-density
     E(ev)        X           Y           Z          XY          YZ          ZX
    0.000000    5.368786    5.255614    5.105253   -0.058694   -0.125745    0.120290
```

On the 4×3×2 mesh VASP's real part begins with the static tensor:

```
  frequency dependent      REAL DIELECTRIC FUNCTION (independent particle, no local field effects) density-density
     E(ev)        X           Y           Z          XY          YZ          ZX
    0.000000    5.344668    5.245752    5.101187   -0.054474   -0.126759    0.119784
```

| Mesh | Distinct points | Bands | Complete to (eV) | Least direct gap (eV) | ε₁(0) along x | Along y | Along z | Mean |
| --- | --- | --- | --- | --- | --- | --- | --- | --- |
| 3×2×2 | 8 | 432 | 24.22 | 1.701 | 5.369 | 5.256 | 5.105 | 5.243 |
| 4×3×2 | 14 | 432 | 24.11 | 1.619 | 5.345 | 5.246 | 5.101 | 5.231 |

A run is complete up to its top band's lowest level, measured from the valence top. VASP rounds the number of bands up to suit its processors, so two meshes can have unlike numbers. The finer mesh is the one used from here on. As a check, the static limit was also summed directly from the dipoles at the mesh's points, as ε = 1 + (8π e²/V) Σ w r²/ΔE, where r² is the squared dipole as a mean over x, y and z, with e² = 14.400 eV Å, V = 918.66 Å³ and w each point's weight with its spins. That gives 5.212, against 5.231 from VASP. Up to 22 eV, where both runs are complete, this sum is 5.157 on the coarser mesh and 5.154 on the finer. The table shows how this sum and the oscillator strengths build up with the transitions' energy.

| Up to (eV) | ε₁(0) so far | Electrons' worth of strength |
| --- | --- | --- |
| 2 | 1.125 | 0.29 |
| 3 | 1.713 | 2.79 |
| 4 | 2.696 | 10.57 |
| 5 | 2.996 | 14.54 |
| 6 | 3.239 | 19.53 |
| 7 | 3.529 | 27.63 |
| 8 | 3.782 | 37.11 |
| 9 | 3.936 | 44.47 |
| 10 | 4.062 | 52.10 |
| 12 | 4.391 | 78.64 |
| 14 | 4.721 | 115.75 |
| 16 | 4.932 | 147.06 |
| 18 | 5.056 | 170.60 |
| 20 | 5.118 | 185.37 |
| 22 | 5.154 | 196.03 |
| 24 | 5.173 | 202.61 |
| 26 | 5.183 | 206.84 |
| 28 | 5.187 | 208.42 |
| 30 | 5.187 | 208.68 |
| all | 5.212 | 233.25 |

A complete set of bands would give about the cell's 318 electrons, so 85 are missing, all in transitions above 24.11 eV. One electron's strength at the energy ΔE adds (4π e² ħ²/mV)/ΔE² = 1.50 eV²/ΔE² to the static permittivity. So the permittivity here is too low, by at most 85 × 1.50/24.11² = 0.22, and by less as far as those transitions lie higher.

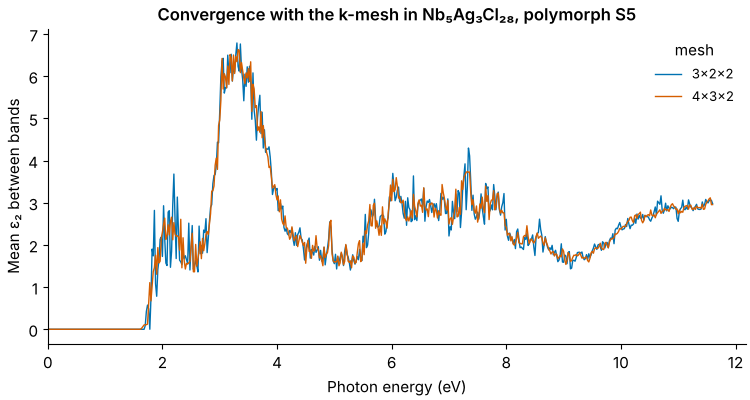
The mean ε₂ of transitions between bands on each k-mesh, as calculated, with no shift and no further smoothing.

#### The gap

The band edges were sought on the finer mesh and in a further run at the held density, at Γ and at the band edges' own points. These are VASP's levels in eV round the gap, where the edges and the least direct gap lie.

```
 k-point     2 :       0.5000    0.0000    0.0000
  band No.  band energies     occupation
    158       1.2695      2.00000
    159       1.4450      2.00000
    160       3.0697      0.00000
    161       3.1905      0.00000
 k-point     1 :       0.5000    0.0000    0.5000
  band No.  band energies     occupation
    158       1.2700      2.00000
    159       1.4448      2.00000
    160       3.0642      0.00000
    161       3.1990      0.00000
```

So r²SCAN+rVV10 has the valence top at (0.5, 0, 0) and the conduction bottom at (0.5, 0, 0.5), and its gap is 3.0642 − 1.4450 = 1.619 eV. The least direct gap is 1.619 eV, at (0.5, 0, 0.5).

A semilocal functional tends to make gaps too narrow, so the levels were calculated again in the hybrid HSE06. A gap needs fewer k-points than a spectrum does. It was run at 500 eV on a 3×2×1 mesh, with the band edges' own points added at no weight where the mesh lacks them. r²SCAN was run first with the same settings and no rVV10, to give the starting orbitals and a gap to compare with.

```
 k-point     5 :       0.5000    0.0000    0.0000
  band No.  band energies     occupation
    158       1.2750      2.00000
    159       1.4501      2.00000
    160       3.0837      0.00000
    161       3.2034      0.00000
 k-point     6 :       0.5000    0.0000    0.5000
  band No.  band energies     occupation
    158       1.2754      2.00000
    159       1.4500      2.00000
    160       3.0782      0.00000
    161       3.2117      0.00000
```

Its gap is 3.0782 − 1.4501 = 1.628 eV, and its least direct gap among these few points 1.628 eV. The hybrid then took these settings and cycles.

```
ENCUT = 500
NBANDS = 184
GGA = PE
LHFCALC = True
HFSCREEN = 0.20787
PRECFOCK = Fast
```

```
       N       E                     dE             d eps       ncg     rms          rms(c)
DAV:   1    -0.177986004950E+03   -0.17799E+03   -0.67526E+00  2976   0.138E+01    0.288E+01
DAV:   2    -0.177981979830E+03    0.40251E-02   -0.74520E-01  3328   0.361E+00    0.220E+01
DAV:   3    -0.177983646134E+03   -0.16663E-02   -0.13838E-01  3776   0.169E+00    0.145E+01
DAV:   4    -0.177990776089E+03   -0.71300E-02   -0.32059E-02  3224   0.918E-01    0.946E+00
DAV:   5    -0.177989350253E+03    0.14258E-02   -0.69196E-03  2768   0.408E-01    0.660E+00
DAV:   6    -0.177990550492E+03   -0.12002E-02   -0.36905E-03  2056   0.214E-01    0.469E+00
DAV:   7    -0.177991470006E+03   -0.91951E-03   -0.13286E-03  1456   0.198E-01    0.335E+00
DAV:   8    -0.177991980350E+03   -0.51034E-03   -0.78684E-04  1296   0.182E-01    0.244E+00
DAV:   9    -0.177992330046E+03   -0.34970E-03   -0.74483E-04  1280   0.170E-01
   1 F= -.17799233E+03 E0= -.17799233E+03  d E =-.142368E-20
```

These are its levels at every point that was run.

```
 k-point     1 :       0.0000    0.0000    0.0000
  band No.  band energies     occupation
    158       0.6010      2.00000
    159       0.7235      2.00000
    160       3.4147      0.00000
    161       3.4587      0.00000
 k-point     2 :       0.3333    0.0000    0.0000
  band No.  band energies     occupation
    158       0.6250      2.00000
    159       0.7824      2.00000
    160       3.3953      0.00000
    161       3.4735      0.00000
 k-point     3 :       0.0000    0.5000    0.0000
  band No.  band energies     occupation
    158       0.6369      2.00000
    159       0.7398      2.00000
    160       3.4008      0.00000
    161       3.4755      0.00000
 k-point     4 :       0.3333    0.5000    0.0000
  band No.  band energies     occupation
    158       0.6241      2.00000
    159       0.7291      2.00000
    160       3.3947      0.00000
    161       3.4519      0.00000
 k-point     5 :       0.5000    0.0000    0.0000
  band No.  band energies     occupation
    158       0.6161      2.00000
    159       0.8068      2.00000
    160       3.3326      0.00000
    161       3.4411      0.00000
 k-point     6 :       0.5000    0.0000    0.5000
  band No.  band energies     occupation
    158       0.6160      2.00000
    159       0.8066      2.00000
    160       3.3282      0.00000
    161       3.4474      0.00000
```

The valence top lies at (0.5, 0, 0) and the conduction bottom at (0.5, 0, 0.5), so the gap is 3.3282 − 0.8068 = 2.521 eV. Among these points the least direct gap is 2.522 eV, at (0.5, 0, 0.5). At the same settings the hybrid thus changes the gap by +0.893 eV. Those settings, with no rVV10, a lower cutoff and fewer points, take the gap from r²SCAN+rVV10's 1.619 to 1.628 eV, which no error bar here covers. Against the gap of the spectrum's own bands, HSE06's lies 2.5214 − 1.6192 = 0.9022 eV higher. Moving all their empty levels up by that puts their least direct gap at 1.619 + 0.902 = 2.52 eV.

For an error bar both were run again on a 2×2×1 mesh. First r²SCAN, then HSE06:

```
 k-point     2 :       0.5000    0.0000    0.0000
  band No.  band energies     occupation
    158       1.2795      2.00000
    159       1.4558      2.00000
    160       3.0800      0.00000
    161       3.2002      0.00000
 k-point     5 :       0.5000    0.0000    0.5000
  band No.  band energies     occupation
    158       1.2800      2.00000
    159       1.4556      2.00000
    160       3.0745      0.00000
    161       3.2084      0.00000
```

```
 k-point     2 :       0.5000    0.0000    0.0000
  band No.  band energies     occupation
    158       0.6174      2.00000
    159       0.8082      2.00000
    160       3.3319      0.00000
    161       3.4399      0.00000
 k-point     5 :       0.5000    0.0000    0.5000
  band No.  band energies     occupation
    158       0.6173      2.00000
    159       0.8080      2.00000
    160       3.3275      0.00000
    161       3.4462      0.00000
```

Here the gaps are 3.0745 − 1.4558 = 1.619 eV and 3.3275 − 0.8082 = 2.519 eV, so the hybrid's change is +0.901 eV. HSE06's gaps on the two meshes differ by |2.5214 − 2.5193| = 0.0021 eV.

Heavy atoms' orbitals make up part of the band edges, so r²SCAN was also run with spinors and spin–orbit coupling, self-consistently on a 2×2×1 mesh with the band edges' own points added. Without the coupling it gave edges that are already printed above. These are the edges with it, where each level holds one electron.

```
 k-point     2 :       0.5000    0.0000    0.0000
  band No.  band energies     occupation
    315       1.3089      1.00000
    316       1.3089      1.00000
    317       1.4750      1.00000
    318       1.4750      1.00000
    319       3.0724      0.00000
    320       3.0724      0.00000
    321       3.1901      0.00000
    322       3.1901      0.00000
 k-point     5 :       0.5000    0.0000    0.5000
  band No.  band energies     occupation
    315       1.3094      1.00000
    316       1.3094      1.00000
    317       1.4748      1.00000
    318       1.4748      1.00000
    319       3.0673      0.00000
    320       3.0673      0.00000
    321       3.1979      0.00000
    322       3.1979      0.00000
```

The gap goes from 3.0745 − 1.4558 = 1.619 eV to 3.0673 − 1.4750 = 1.592 eV, a change of -0.026 eV. Added to HSE06's gap, that gives 2.50 eV. The spectrum below leaves the coupling out.

#### Which transitions are allowed

A transition's oscillator strength along an axis is f = ΔE |r|² / (ħ²/2m), with r the dipole between its two states, read from VASP's file WAVEDER. It is added up over degenerate levels, for one spin. ħ²/2m is 3.810 eV Å². Here and below, physical constants are CODATA's. V1 is the highest filled band and C1 the lowest empty one. Here a transition counts as allowed if f reaches 0.05 along some axis, as forbidden if it stays under 0.001, and as weak in between. These are the lowest at the points of the further run, among those from at most the 11 highest filled bands to at most the 7 lowest empty ones, with r²SCAN+rVV10's own energies.

At (0.5, 0, 0.5):

| ΔE (eV) | From | To | r² along x, y, z (Å²) | f along x | f along y | f along z | Kind |
| --- | --- | --- | --- | --- | --- | --- | --- |
| 1.619 | V1 (Ag d 61% and Cl p 37%) | C1 (Nb d 86% and Cl p 12%) | 0.0482, 0.0196, 0.0064 | 0.0205 | 0.0083 | 0.0027 | weak |
| 1.754 | V1 (Ag d 61% and Cl p 37%) | C2 (Nb d 82% and Cl p 14%) | 0.2762, 0.0198, 0.0040 | 0.1272 | 0.0091 | 0.0018 | allowed |
| 1.794 | V2 (Ag d 63% and Cl p 34%) | C1 (Nb d 86% and Cl p 12%) | 0.0738, 0.0883, 0.0745 | 0.0348 | 0.0416 | 0.0351 | weak |
| 1.806 | V1 (Ag d 61% and Cl p 37%) | C3 (Nb d 82% and Cl p 16%) | 0.0040, 0.0000, 0.0099 | 0.0019 | 0.0000 | 0.0047 | weak |
| 1.840 | V1 (Ag d 61% and Cl p 37%) | C4 (Nb d 83% and Cl p 15%) | 0.0338, 0.0888, 0.0541 | 0.0163 | 0.0429 | 0.0261 | weak |
| 1.847 | V1 (Ag d 61% and Cl p 37%) | C5 (Nb d 84% and Cl p 15%) | 0.0160, 0.0008, 0.0071 | 0.0077 | 0.0004 | 0.0034 | weak |
| 1.866 | V3 (Ag d 59% and Cl p 39%) | C1 (Nb d 86% and Cl p 12%) | 0.1633, 0.0005, 0.0165 | 0.0800 | 0.0003 | 0.0081 | allowed |
| 1.912 | V1 (Ag d 61% and Cl p 37%) | C6 (Nb d 82% and Cl p 17%) | 0.0069, 0.0048, 0.0070 | 0.0034 | 0.0024 | 0.0035 | weak |
| 1.929 | V2 (Ag d 63% and Cl p 34%) | C2 (Nb d 82% and Cl p 14%) | 0.0024, 0.0010, 0.0017 | 0.0012 | 0.0005 | 0.0008 | weak |
| 1.943 | V1 (Ag d 61% and Cl p 37%) | C7 (Nb d 81% and Cl p 17%) | 0.0096, 0.0157, 0.0062 | 0.0049 | 0.0080 | 0.0032 | weak |
| 1.952 | V4 (Ag d 61% and Cl p 37%) | C1 (Nb d 86% and Cl p 12%) | 0.2162, 0.0225, 0.0080 | 0.1108 | 0.0115 | 0.0041 | allowed |
| 1.980 | V2 (Ag d 63% and Cl p 34%) | C3 (Nb d 82% and Cl p 16%) | 0.0009, 0.0000, 0.0006 | 0.0005 | 0.0000 | 0.0003 | forbidden |

At (0.5, 0, 0):

| ΔE (eV) | From | To | r² along x, y, z (Å²) | f along x | f along y | f along z | Kind |
| --- | --- | --- | --- | --- | --- | --- | --- |
| 1.625 | V1 (Ag d 61% and Cl p 37%) | C1 (Nb d 85% and Cl p 12%) | 0.0499, 0.0251, 0.0080 | 0.0213 | 0.0107 | 0.0034 | weak |
| 1.746 | V1 (Ag d 61% and Cl p 37%) | C2 (Nb d 83% and Cl p 14%) | 0.2910, 0.0158, 0.0032 | 0.1333 | 0.0072 | 0.0015 | allowed |
| 1.799 | V1 (Ag d 61% and Cl p 37%) | C3 (Nb d 83% and Cl p 16%) | 0.0003, 0.0024, 0.0001 | 0.0001 | 0.0011 | 0.0000 | weak |
| 1.800 | V2 (Ag d 63% and Cl p 34%) | C1 (Nb d 85% and Cl p 12%) | 0.0828, 0.0867, 0.0538 | 0.0391 | 0.0409 | 0.0254 | weak |
| 1.825 | V1 (Ag d 61% and Cl p 37%) | C4 (Nb d 83% and Cl p 15%) | 0.0069, 0.0680, 0.0769 | 0.0033 | 0.0326 | 0.0368 | weak |
| 1.867 | V1 (Ag d 61% and Cl p 37%) | C5 (Nb d 83% and Cl p 16%) | 0.0228, 0.0348, 0.0016 | 0.0112 | 0.0171 | 0.0008 | weak |
| 1.873 | V3 (Ag d 59% and Cl p 39%) | C1 (Nb d 85% and Cl p 12%) | 0.1495, 0.0005, 0.0101 | 0.0735 | 0.0002 | 0.0050 | allowed |
| 1.921 | V2 (Ag d 63% and Cl p 34%) | C2 (Nb d 83% and Cl p 14%) | 0.0030, 0.0003, 0.0025 | 0.0015 | 0.0002 | 0.0013 | weak |
| 1.937 | V1 (Ag d 61% and Cl p 37%) | C6 (Nb d 80% and Cl p 19%) | 0.0064, 0.0052, 0.0003 | 0.0033 | 0.0027 | 0.0001 | weak |
| 1.952 | V1 (Ag d 61% and Cl p 37%) | C7 (Nb d 82% and Cl p 17%) | 0.0058, 0.0008, 0.0182 | 0.0030 | 0.0004 | 0.0093 | weak |
| 1.954 | V4 (Ag d 61% and Cl p 37%) | C1 (Nb d 85% and Cl p 12%) | 0.2428, 0.0219, 0.0029 | 0.1245 | 0.0112 | 0.0015 | allowed |
| 1.974 | V2 (Ag d 63% and Cl p 34%) | C3 (Nb d 83% and Cl p 16%) | 0.0000, 0.0005, 0.0259 | 0.0000 | 0.0003 | 0.0134 | weak |

At Γ:

| ΔE (eV) | From | To | r² along x, y, z (Å²) | f along x | f along y | f along z | Kind |
| --- | --- | --- | --- | --- | --- | --- | --- |
| 1.769 | V1 (Ag d 62% and Cl p 36%) | C1 (Nb d 85% and Cl p 13%) | 0.0438, 0.0000, 0.0100 | 0.0204 | 0.0000 | 0.0047 | weak |
| 1.840 | V1 (Ag d 62% and Cl p 36%) | C2 (Nb d 84% and Cl p 13%) | 0.0415, 0.0818, 0.0261 | 0.0200 | 0.0395 | 0.0126 | weak |
| 1.864 | V1 (Ag d 62% and Cl p 36%) | C3 (Nb d 84% and Cl p 15%) | 0.0005, 0.0001, 0.0013 | 0.0002 | 0.0000 | 0.0006 | forbidden |
| 1.909 | V1 (Ag d 62% and Cl p 36%) | C4 (Nb d 83% and Cl p 15%) | 0.0005, 0.0396, 0.0204 | 0.0002 | 0.0199 | 0.0102 | weak |
| 1.919 | V2 (Ag d 59% and Cl p 38%) | C1 (Nb d 85% and Cl p 13%) | 0.0089, 0.0172, 0.0050 | 0.0045 | 0.0087 | 0.0025 | weak |
| 1.945 | V3 (Ag d 60% and Cl p 37%) | C1 (Nb d 85% and Cl p 13%) | 0.0000, 0.0078, 0.0028 | 0.0000 | 0.0040 | 0.0014 | weak |
| 1.974 | V1 (Ag d 62% and Cl p 36%) | C5 (Nb d 82% and Cl p 16%) | 0.0185, 0.0008, 0.0013 | 0.0096 | 0.0004 | 0.0007 | weak |
| 1.990 | V2 (Ag d 59% and Cl p 38%) | C2 (Nb d 84% and Cl p 13%) | 0.0027, 0.0172, 0.0006 | 0.0014 | 0.0090 | 0.0003 | weak |
| 2.006 | V1 (Ag d 62% and Cl p 36%) | C6 (Nb d 83% and Cl p 16%) | 0.0000, 0.0139, 0.0018 | 0.0000 | 0.0073 | 0.0009 | weak |
| 2.014 | V2 (Ag d 59% and Cl p 38%) | C3 (Nb d 84% and Cl p 15%) | 0.0176, 0.0190, 0.0074 | 0.0093 | 0.0101 | 0.0039 | weak |
| 2.017 | V3 (Ag d 60% and Cl p 37%) | C2 (Nb d 84% and Cl p 13%) | 0.0689, 0.0198, 0.0029 | 0.0365 | 0.0105 | 0.0015 | weak |
| 2.041 | V3 (Ag d 60% and Cl p 37%) | C3 (Nb d 84% and Cl p 15%) | 0.0062, 0.0035, 0.0000 | 0.0033 | 0.0019 | 0.0000 | weak |

The lowest transition, at (0.5, 0, 0.5), goes from Ag d 61% and Cl p 37% to Nb d 86% and Cl p 12%. It is weak, with f = 0.021 along x. The lowest allowed one at the points listed lies 0.127 eV higher, at (0.5, 0, 0).

#### The spectrum

These are rows of VASP's imaginary part, every 0.1 eV and then every 0.5, on the 4×3×2 mesh, from just under the gap, before any shift.

```
  frequency dependent IMAGINARY DIELECTRIC FUNCTION (independent particle, no local field effects) density-density
     E(ev)      X         Y         Z        XY        YZ        ZX
    1.400000    0.000000    0.000000    0.000000    0.000000    0.000000    0.000000
    1.500000    0.000000    0.000000    0.000000    0.000000    0.000000    0.000000
    1.600000    0.000000    0.000000    0.000000    0.000000    0.000000    0.000000
    1.700000    0.181627    0.100735    0.039678   -0.087439   -0.043008    0.052514
    1.800000    1.118656    0.423575    0.206718   -0.426712   -0.097803    0.052311
    1.900000    1.113488    1.229052    0.648356   -0.207114    0.122722   -0.182203
    2.000000    1.992517    2.646560    1.145089   -0.851688   -0.089516    0.203881
    2.100000    1.923018    2.977746    2.300106    0.202347   -0.081228   -0.560022
    2.200000    2.589907    3.072912    2.524062    1.095380    0.748037    0.281898
    2.300000    1.725030    2.025113    1.589855    0.184319   -0.210920    0.092918
    2.400000    1.266440    1.543283    1.380922    0.233747   -0.048398   -0.143146
    2.500000    1.179667    1.706597    2.980783   -0.057489   -0.742877   -0.249167
    2.600000    1.539129    1.445852    1.135159   -0.239552   -0.108088    0.212358
    2.700000    2.096099    2.546744    2.114417    0.012998   -0.770593    0.024314
    2.800000    2.417482    2.184702    1.840426   -0.065819   -0.238792    0.230657
    2.900000    3.248368    2.902396    2.718426   -0.317001   -0.391693    0.888574
    3.000000    5.537380    5.227233    4.907268   -0.374292   -0.477140    1.699726
    3.100000    7.676834    5.475842    5.455850   -1.004244   -0.773826    1.061833
    3.200000    8.026925    5.819521    6.838231   -1.046374   -0.866760    1.602657
    3.300000    6.230337    4.713731    5.776735   -0.112523   -0.777620    1.284769
    3.400000    7.456114    5.802756    6.091565    0.278735   -1.208920    0.265589
    3.500000    7.341196    5.500486    6.657857    0.415786   -0.819291   -0.524160
    3.600000    6.234318    5.386610    6.185659    0.371234   -0.748844   -1.124384
    3.700000    5.553831    4.718672    4.560137    0.133272   -0.795226   -0.010095
    3.800000    4.325775    3.550577    3.935289    0.219900   -0.314692    0.316347
    3.900000    4.419360    3.611339    3.320200    0.450611   -0.144138   -0.166286
    4.000000    3.459161    2.793221    2.877821    0.096386   -0.477607   -0.221970
    4.100000    2.590743    2.698325    2.247417    0.088738   -0.227365   -0.093540
    4.200000    2.470718    2.345318    2.020444    0.197724   -0.019462   -0.186115
    4.300000    1.942217    2.315661    2.121734    0.137905    0.200155    0.067099
    4.400000    1.674491    2.642957    2.414553    0.082004    0.387117    0.238114
    4.500000    1.322764    1.727485    1.559468   -0.255559    0.275817   -0.011765
    4.600000    1.502565    1.553665    1.651252   -0.096366    0.383086   -0.038415
    4.700000    1.525726    2.150023    1.974147    0.042436    0.746019   -0.001116
    4.800000    1.236412    1.475934    1.482549    0.064626    0.302305   -0.192077
    4.900000    2.141139    1.920252    2.135639    0.191723   -0.112928    0.010544
    5.000000    1.282434    1.563645    1.890094    0.158552    0.129983   -0.002378
    5.100000    1.404181    1.576249    1.829254   -0.063417    0.216507   -0.021812
    5.200000    1.583945    2.079018    2.226831   -0.311907    0.522224   -0.424787
    5.300000    1.189006    1.435496    1.430770    0.046445    0.168037   -0.015964
    5.400000    1.719213    1.928483    2.032042   -0.220765    0.348761   -0.200778
    5.500000    1.671098    2.395525    2.332187    0.178401    0.538126    0.061240
    5.600000    1.470494    2.617761    2.681160    0.126073    0.644423   -0.202499
    5.700000    2.102658    3.394652    3.611203   -0.326593    1.229060   -0.298247
    5.800000    2.219145    2.617103    2.509691   -0.096526    0.298047    0.110296
    5.900000    2.602921    2.535787    2.413951   -0.411108    0.231432    0.072638
    6.000000    2.874710    2.664254    3.099613   -0.571043    0.245266    0.214295
    6.100000    3.979537    3.118295    3.087997   -1.018559   -0.213628    0.460865
    6.200000    3.741603    2.694340    2.898446   -0.287343   -0.143982   -0.172315
    6.300000    2.791089    2.431094    2.403865   -0.278749    0.000570   -0.258506
    6.400000    2.568756    2.943061    2.569982    0.013775   -0.068783    0.309605
    6.500000    2.819996    2.859676    2.911010    0.128356   -0.110629    0.496002
    6.600000    2.614194    2.884367    2.797882    0.101189    0.145336    0.327606
    6.700000    3.167285    3.778037    2.557359    0.344522   -0.235967    0.415889
    6.800000    2.462305    3.003190    2.657933    0.041000   -0.217675    0.015205
    6.900000    3.173684    2.809067    3.350346    0.860519   -0.871144   -0.971218
    7.000000    2.399356    2.374963    2.168215    0.290257   -0.114923   -0.317858
    7.100000    2.793323    2.843081    2.653610    0.294611    0.231659   -0.019598
    7.200000    2.475621    2.567098    3.015378   -0.198355    0.287177    0.269083
    7.300000    4.037908    3.170001    3.985261   -0.981720    0.496183    0.904121
    7.400000    3.326614    2.696591    2.875528   -0.425163    0.084940    0.515645
    7.500000    2.673091    2.531194    2.481188    0.100828    0.049691    0.067482
    7.600000    3.389168    2.686415    2.437378    0.001437   -0.418124   -0.445119
    7.700000    2.925363    2.189267    2.368203    0.134332   -0.480432   -0.134889
    7.800000    3.159665    2.315989    2.781537    0.089411   -0.351655   -0.140584
    7.900000    3.150303    2.477398    2.519747   -0.131454   -0.199071    0.279406
    8.000000    2.915255    1.941227    2.340785   -0.216341   -0.064967    0.004636
    8.100000    2.480318    1.892127    2.346497    0.149002   -0.116803   -0.057238
    8.200000    2.414134    2.408962    2.209091    0.066735   -0.034253   -0.192832
    8.300000    2.092008    2.304336    2.211692    0.400523   -0.122058   -0.165861
    8.400000    1.959537    1.988664    2.089969    0.099773   -0.114270   -0.049351
    8.500000    2.043989    1.960329    2.289826    0.488040    0.479346    0.047767
    8.600000    2.202123    1.986616    2.297585    0.299751    0.473737   -0.047001
    8.700000    2.176054    1.938937    2.010602    0.115470    0.422613   -0.021629
    8.800000    1.823145    2.069663    1.732899   -0.100911    0.080318   -0.010992
    8.900000    1.754753    1.613078    1.594989   -0.036534    0.135175   -0.039727
    9.000000    1.949416    1.829687    1.860125    0.142922    0.147655    0.059459
    9.100000    1.771330    1.873671    1.692695    0.022915   -0.120245    0.008180
    9.200000    1.760621    1.720756    1.638526    0.105826   -0.063160   -0.016815
    9.300000    1.768141    1.659804    1.860521   -0.043451   -0.190551   -0.039234
    9.400000    1.687694    1.811141    1.662770   -0.122770   -0.085073    0.061480
    9.500000    1.916723    1.956575    1.775408   -0.014460    0.041997    0.041990
    9.600000    1.859039    2.013677    1.856588   -0.167389   -0.040222   -0.056748
    9.700000    1.875497    1.844300    1.891150   -0.116142   -0.072331   -0.079109
    9.800000    2.107631    2.110934    2.048946   -0.080366   -0.124757   -0.097815
    9.900000    2.324501    2.267844    2.243543   -0.114064   -0.012005   -0.100271
   10.000000    2.457847    2.289774    2.349213   -0.095351   -0.031191   -0.165163
   10.100000    2.415131    2.519467    2.552090   -0.018592    0.135050   -0.059597
   10.200000    2.594498    2.551425    2.681768   -0.043605    0.143834    0.044367
   10.300000    2.534457    2.802709    2.830894    0.105828    0.085008   -0.152831
   10.400000    2.347136    2.685163    2.649087    0.078557    0.126932   -0.044802
   10.500000    2.454106    2.874120    2.647971    0.079916    0.031229   -0.194281
   10.600000    2.556739    2.608757    2.614234    0.146176   -0.011588   -0.196934
   10.700000    2.705211    2.707762    2.726964   -0.084220   -0.040482   -0.023738
   10.800000    2.878263    2.836242    2.668540    0.034423    0.014287   -0.132016
   10.900000    2.996794    3.122573    2.783494   -0.047161    0.080607   -0.068855
   11.000000    2.749661    2.741099    2.578723   -0.020094   -0.016667   -0.101034
   11.100000    2.897948    2.904597    2.846699    0.018581    0.015317   -0.039515
   11.200000    2.934189    3.048552    2.840070    0.004383   -0.044241   -0.002756
   11.300000    2.718758    2.901788    2.775964   -0.086233   -0.006932    0.017490
   11.400000    2.966165    2.792040    2.784488   -0.003537   -0.062857    0.074831
   11.500000    3.136608    3.047959    2.885900   -0.028864   -0.030336    0.156594
   11.600000    3.052235    2.884790    2.998861    0.056023    0.084073    0.028232
   12.000000    3.227479    2.994424    2.991578    0.034625    0.091008    0.053131
   12.500000    3.383013    3.285338    3.428719    0.011625    0.023581    0.002368
   13.000000    3.551427    3.618242    3.631351    0.050904    0.062810   -0.073240
   13.500000    3.473113    3.760678    3.445850   -0.004369    0.070352    0.030576
   14.000000    3.038141    3.204677    3.209095   -0.082339   -0.154953    0.091458
   14.500000    2.490260    2.645053    2.667656    0.045053   -0.072756    0.033368
   15.000000    2.482863    2.667026    2.465379    0.003272   -0.038738   -0.027846
   15.500000    2.108751    2.108697    2.095436    0.055540   -0.062577    0.000516
   16.000000    2.110901    1.943401    2.114667    0.061346   -0.014133    0.036907
   16.500000    2.214693    1.951724    2.586859   -0.002232    0.097694   -0.087404
   17.000000    1.713179    1.669586    1.575292   -0.010220   -0.015047    0.018411
   17.500000    1.308056    1.310853    1.301868   -0.007335    0.008462   -0.003366
   18.000000    1.118385    1.035563    1.162595    0.021055   -0.024749    0.004846
   18.500000    0.945333    1.007398    0.962824   -0.010900   -0.010077   -0.031332
   19.000000    0.865207    0.920406    0.949215   -0.016202   -0.027696   -0.025107
   19.500000    0.832319    0.856768    0.859865   -0.005530   -0.030839    0.001978
   20.000000    0.718984    0.755528    0.786926    0.010423    0.004018   -0.018351
   20.500000    0.676523    0.693050    0.706316    0.010999   -0.022905   -0.015302
   21.000000    0.578198    0.615340    0.596827    0.017120   -0.015983    0.008931
   21.500000    0.521073    0.530279    0.502422    0.017367    0.026457    0.001823
   22.000000    0.431388    0.442189    0.441657   -0.001344   -0.021092    0.012453
   22.500000    0.342234    0.361932    0.363618   -0.011024   -0.008009   -0.004746
   23.000000    0.326211    0.331316    0.338838   -0.003188   -0.006109   -0.007852
   23.500000    0.296760    0.305807    0.319504    0.000052    0.014315   -0.015857
   24.000000    0.271906    0.274693    0.273530    0.009194    0.004839   -0.010623
```

Every transition under 30 eV was moved up by the 0.902 eV that brings the gap to HSE06's, with its dipole kept, and ε₁ was found again. That takes the mean static permittivity from 5.23 to 4.58, with principal values from 4.42 to 4.74.

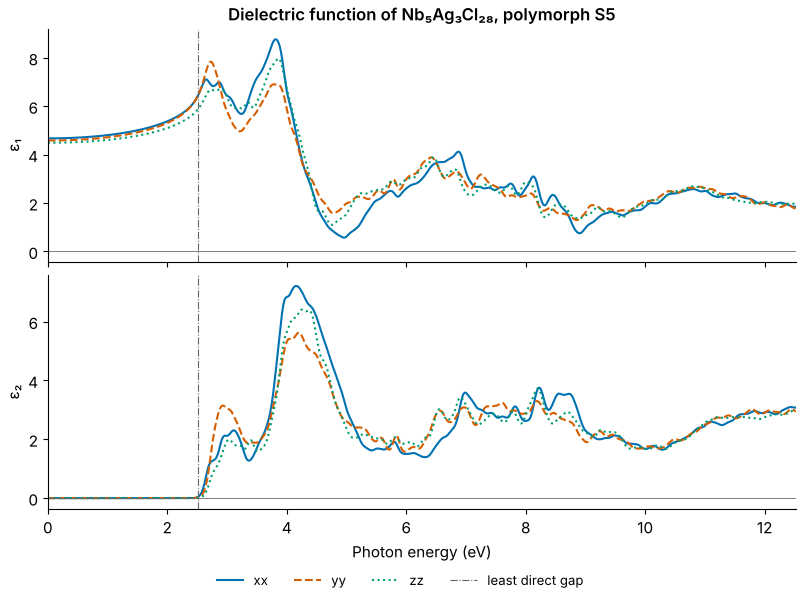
The real (top) and imaginary (bottom) diagonal parts of the dielectric tensor from independent transitions in r²SCAN+rVV10, moved up by 0.90 eV to HSE06's gap, smoothed by 0.05 eV.

The table gives the tensor that results, in the axes above, each value as a mean over 0.02 eV. The complex index is n + ik = √ε, the absorption coefficient is α = 4πk/λ, and the reflectance face on is |(√ε − 1)/(√ε + 1)|². In the table n, k and α are those of the mean of the tensor's diagonal, and R is the mean over its three principal polarisations.

| Energy (eV) | ε₁ xx | ε₁ yy | ε₁ zz | ε₁ xy | ε₁ xz | ε₁ yz | ε₂ xx | ε₂ yy | ε₂ zz | ε₂ xy | ε₂ xz | ε₂ yz | n | k | α (1/µm) | R (%) |
| --- | --- | --- | --- | --- | --- | --- | --- | --- | --- | --- | --- | --- | --- | --- | --- | --- |
| 0.0 | 4.67 | 4.58 | 4.49 | -0.04 | 0.09 | -0.09 | 0.00 | 0.00 | 0.00 | 0.00 | 0.00 | 0.00 | 2.140 | 0.000 | 0.00 | 13.2 |
| 0.5 | 4.70 | 4.61 | 4.52 | -0.04 | 0.09 | -0.10 | 0.00 | 0.00 | 0.00 | 0.00 | 0.00 | 0.00 | 2.147 | 0.000 | 0.00 | 13.3 |
| 1.0 | 4.81 | 4.72 | 4.61 | -0.04 | 0.10 | -0.10 | 0.00 | 0.00 | 0.00 | 0.00 | 0.00 | 0.00 | 2.170 | 0.000 | 0.00 | 13.6 |
| 1.5 | 5.00 | 4.92 | 4.78 | -0.05 | 0.11 | -0.11 | 0.00 | 0.00 | 0.00 | 0.00 | 0.00 | 0.00 | 2.214 | 0.000 | 0.00 | 14.3 |
| 1.6 | 5.06 | 4.98 | 4.83 | -0.05 | 0.11 | -0.12 | 0.00 | 0.00 | 0.00 | 0.00 | 0.00 | 0.00 | 2.226 | 0.000 | 0.00 | 14.4 |
| 1.7 | 5.12 | 5.04 | 4.88 | -0.06 | 0.12 | -0.12 | 0.00 | 0.00 | 0.00 | 0.00 | 0.00 | 0.00 | 2.240 | 0.000 | 0.00 | 14.6 |
| 1.8 | 5.20 | 5.12 | 4.95 | -0.06 | 0.12 | -0.13 | 0.00 | 0.00 | 0.00 | 0.00 | 0.00 | 0.00 | 2.255 | 0.000 | 0.00 | 14.9 |
| 1.9 | 5.28 | 5.21 | 5.02 | -0.06 | 0.13 | -0.13 | 0.00 | 0.00 | 0.00 | 0.00 | 0.00 | 0.00 | 2.273 | 0.000 | 0.00 | 15.1 |
| 2.0 | 5.37 | 5.31 | 5.10 | -0.07 | 0.13 | -0.14 | 0.00 | 0.00 | 0.00 | 0.00 | 0.00 | 0.00 | 2.293 | 0.000 | 0.00 | 15.4 |
| 2.1 | 5.49 | 5.43 | 5.19 | -0.08 | 0.14 | -0.15 | 0.00 | 0.00 | 0.00 | 0.00 | 0.00 | 0.00 | 2.317 | 0.000 | 0.00 | 15.8 |
| 2.2 | 5.62 | 5.57 | 5.30 | -0.09 | 0.15 | -0.16 | 0.00 | 0.00 | 0.00 | 0.00 | 0.00 | 0.00 | 2.345 | 0.000 | 0.00 | 16.2 |
| 2.3 | 5.79 | 5.75 | 5.43 | -0.10 | 0.16 | -0.17 | 0.00 | 0.00 | 0.00 | 0.00 | 0.00 | 0.00 | 2.378 | 0.000 | 0.00 | 16.6 |
| 2.4 | 6.01 | 5.99 | 5.60 | -0.12 | 0.17 | -0.19 | 0.00 | 0.00 | 0.00 | 0.00 | 0.00 | 0.00 | 2.422 | 0.000 | 0.00 | 17.2 |
| 2.5 | 6.34 | 6.35 | 5.82 | -0.18 | 0.20 | -0.22 | 0.00 | 0.00 | 0.00 | 0.00 | 0.00 | 0.00 | 2.484 | 0.000 | 0.00 | 18.1 |
| 2.6 | 6.86 | 6.91 | 6.16 | -0.26 | 0.22 | -0.28 | 0.18 | 0.10 | 0.04 | -0.09 | 0.05 | -0.04 | 2.577 | 0.021 | 0.55 | 19.4 |
| 2.7 | 6.63 | 7.85 | 6.73 | 0.02 | 0.38 | -0.28 | 1.28 | 0.58 | 0.30 | -0.47 | 0.09 | -0.17 | 2.662 | 0.135 | 3.70 | 20.7 |
| 2.8 | 6.66 | 7.65 | 6.54 | 0.31 | -0.05 | 0.68 | 1.30 | 1.92 | 0.84 | -0.21 | -0.09 | 0.11 | 2.648 | 0.255 | 7.25 | 20.7 |
| 2.9 | 7.38 | 6.48 | 6.84 | 0.20 | 0.21 | -0.37 | 2.20 | 3.26 | 1.41 | -0.80 | 0.17 | -0.21 | 2.662 | 0.430 | 12.64 | 21.9 |
| 3.0 | 6.36 | 5.66 | 6.69 | 0.28 | 0.09 | 0.05 | 2.01 | 3.11 | 2.22 | 0.25 | -0.49 | -0.05 | 2.543 | 0.481 | 14.63 | 20.6 |
| 3.1 | 6.41 | 5.10 | 5.89 | -0.09 | 0.42 | -0.39 | 2.39 | 2.90 | 2.17 | 0.95 | 0.18 | 0.65 | 2.461 | 0.505 | 15.85 | 19.8 |
| 3.2 | 6.03 | 4.80 | 6.20 | -0.76 | 0.35 | -1.02 | 1.79 | 2.26 | 1.68 | 0.19 | 0.05 | -0.19 | 2.415 | 0.395 | 12.82 | 18.2 |
| 3.3 | 5.71 | 5.12 | 5.94 | -0.28 | 0.18 | -0.56 | 1.33 | 1.63 | 1.38 | 0.18 | -0.13 | -0.02 | 2.384 | 0.304 | 10.17 | 17.4 |
| 3.4 | 6.81 | 5.82 | 6.17 | -0.48 | 0.27 | -0.35 | 1.28 | 1.76 | 2.73 | -0.10 | -0.18 | -0.69 | 2.532 | 0.380 | 13.10 | 19.8 |
| 3.5 | 7.12 | 5.51 | 6.18 | -0.47 | 0.62 | -0.42 | 1.66 | 1.71 | 1.29 | -0.20 | 0.19 | -0.05 | 2.523 | 0.307 | 10.90 | 19.2 |
| 3.6 | 7.50 | 6.25 | 6.70 | -0.25 | 0.50 | -0.45 | 2.00 | 2.32 | 1.98 | 0.02 | 0.08 | -0.66 | 2.640 | 0.398 | 14.51 | 21.2 |
| 3.7 | 7.96 | 6.68 | 7.52 | -0.33 | 0.95 | -0.20 | 2.41 | 2.36 | 1.99 | -0.11 | 0.18 | -0.33 | 2.748 | 0.410 | 15.38 | 22.6 |
| 3.8 | 9.16 | 6.99 | 7.47 | -0.11 | 0.98 | -0.34 | 3.69 | 3.32 | 3.14 | -0.37 | 0.88 | -0.42 | 2.868 | 0.590 | 22.72 | 24.9 |
| 3.9 | 8.73 | 7.08 | 7.93 | -0.43 | 0.83 | -0.73 | 5.53 | 4.63 | 4.67 | -0.43 | 1.64 | -0.40 | 2.936 | 0.842 | 33.27 | 27.3 |
| 4.0 | 6.03 | 6.10 | 6.46 | -0.50 | -0.37 | -0.60 | 7.17 | 5.45 | 5.34 | -0.90 | 1.18 | -0.83 | 2.721 | 1.100 | 44.59 | 27.6 |
| 4.1 | 5.24 | 5.01 | 5.44 | 0.57 | -0.37 | -0.12 | 7.53 | 5.44 | 6.35 | -1.03 | 1.54 | -0.85 | 2.600 | 1.239 | 51.48 | 28.2 |
| 4.2 | 4.37 | 4.23 | 5.20 | 1.34 | -1.49 | 0.14 | 7.10 | 5.72 | 6.25 | -0.13 | 1.49 | -0.77 | 2.495 | 1.274 | 54.23 | 28.6 |
| 4.3 | 3.21 | 3.31 | 3.74 | 0.96 | -2.20 | -0.31 | 7.14 | 5.38 | 5.95 | 0.12 | 0.33 | -1.07 | 2.288 | 1.346 | 58.66 | 28.4 |
| 4.4 | 2.91 | 2.99 | 2.87 | 0.73 | -1.05 | 0.37 | 6.85 | 5.08 | 6.52 | 0.37 | -0.69 | -1.00 | 2.206 | 1.395 | 62.19 | 27.9 |
| 4.5 | 1.95 | 2.44 | 1.56 | 0.23 | -0.44 | 1.07 | 6.23 | 5.07 | 5.82 | 0.55 | -1.02 | -0.89 | 2.003 | 1.425 | 64.98 | 27.7 |
| 4.6 | 1.49 | 2.27 | 2.06 | 0.06 | -0.12 | 0.57 | 5.23 | 4.39 | 4.44 | 0.22 | -0.04 | -0.77 | 1.872 | 1.251 | 58.33 | 23.9 |
| 4.7 | 0.79 | 1.72 | 1.16 | -0.24 | -0.27 | 0.69 | 4.80 | 3.94 | 4.28 | 0.26 | 0.29 | -0.44 | 1.693 | 1.282 | 61.08 | 24.2 |
| 4.8 | 0.61 | 1.60 | 0.98 | 0.15 | -0.31 | 0.90 | 4.36 | 3.32 | 3.25 | 0.35 | -0.11 | -0.16 | 1.559 | 1.169 | 56.88 | 22.1 |
| 4.9 | 0.60 | 1.74 | 1.47 | -0.03 | -0.46 | 0.80 | 3.55 | 2.81 | 2.88 | 0.15 | -0.23 | -0.41 | 1.517 | 1.015 | 50.41 | 18.8 |
| 5.0 | 0.41 | 2.10 | 1.58 | -0.17 | 0.01 | 0.89 | 2.62 | 2.64 | 2.30 | 0.15 | -0.17 | -0.20 | 1.454 | 0.867 | 43.95 | 16.0 |
| 5.1 | 0.67 | 2.06 | 2.01 | -0.23 | -0.15 | 0.79 | 2.55 | 2.30 | 2.04 | 0.17 | -0.14 | -0.05 | 1.478 | 0.777 | 40.15 | 13.9 |
| 5.2 | 0.90 | 2.29 | 2.38 | -0.18 | -0.05 | 0.83 | 1.99 | 2.30 | 2.06 | 0.08 | 0.03 | 0.17 | 1.528 | 0.692 | 36.48 | 12.2 |
| 5.3 | 1.51 | 2.32 | 2.46 | -0.18 | -0.11 | 0.61 | 1.70 | 2.55 | 2.37 | 0.06 | 0.21 | 0.37 | 1.603 | 0.689 | 36.99 | 11.6 |
| 5.4 | 1.78 | 2.10 | 2.48 | 0.10 | -0.41 | 0.35 | 1.38 | 1.81 | 1.67 | -0.25 | -0.01 | 0.33 | 1.547 | 0.523 | 28.64 | 8.6 |
| 5.5 | 2.16 | 2.54 | 2.52 | 0.02 | -0.05 | 0.69 | 1.63 | 1.67 | 1.80 | -0.09 | -0.04 | 0.39 | 1.637 | 0.520 | 28.97 | 9.3 |
| 5.6 | 2.17 | 2.31 | 2.42 | -0.02 | -0.25 | 0.29 | 1.58 | 2.25 | 2.05 | 0.05 | 0.01 | 0.75 | 1.632 | 0.601 | 34.08 | 10.3 |
| 5.7 | 2.56 | 2.64 | 2.97 | 0.05 | -0.12 | 0.07 | 1.41 | 1.54 | 1.61 | 0.05 | -0.23 | 0.31 | 1.709 | 0.445 | 25.69 | 9.3 |
| 5.8 | 2.66 | 3.64 | 2.91 | 0.24 | -0.08 | 0.26 | 1.99 | 1.83 | 2.06 | 0.16 | -0.02 | -0.07 | 1.832 | 0.536 | 31.51 | 11.9 |
| 5.9 | 2.45 | 2.44 | 2.70 | -0.24 | 0.05 | 0.25 | 1.29 | 1.59 | 1.90 | 0.15 | -0.07 | 0.14 | 1.661 | 0.480 | 28.68 | 9.2 |
| 6.0 | 2.73 | 3.11 | 3.06 | -0.30 | -0.16 | 0.20 | 1.36 | 1.54 | 1.79 | -0.08 | -0.02 | 0.24 | 1.777 | 0.440 | 26.76 | 10.0 |
| 6.1 | 2.94 | 3.27 | 3.09 | -0.03 | -0.04 | 0.21 | 1.56 | 2.06 | 2.27 | -0.31 | -0.42 | 0.56 | 1.840 | 0.534 | 33.02 | 11.9 |
| 6.2 | 2.86 | 3.24 | 3.48 | -0.08 | -0.21 | 0.25 | 1.33 | 1.54 | 1.55 | 0.05 | -0.09 | 0.18 | 1.832 | 0.403 | 25.30 | 10.4 |
| 6.3 | 3.19 | 3.87 | 3.78 | 0.10 | -0.18 | 0.30 | 1.46 | 1.88 | 2.04 | -0.14 | -0.31 | 0.34 | 1.956 | 0.458 | 29.27 | 12.5 |
| 6.4 | 3.52 | 3.92 | 3.76 | 0.01 | 0.25 | 0.05 | 1.61 | 2.23 | 2.14 | 0.18 | 0.02 | 0.50 | 1.996 | 0.500 | 32.42 | 13.5 |
| 6.5 | 3.69 | 3.60 | 4.21 | -0.26 | 0.13 | -0.40 | 1.69 | 2.92 | 3.08 | 0.16 | -0.20 | 0.68 | 2.055 | 0.624 | 41.09 | 15.7 |
| 6.6 | 3.66 | 2.82 | 3.00 | -0.31 | 0.23 | -0.28 | 2.17 | 3.33 | 3.44 | -0.28 | -0.24 | 0.93 | 1.937 | 0.769 | 51.46 | 16.4 |
| 6.7 | 3.82 | 3.13 | 3.19 | -0.34 | 0.16 | -0.41 | 2.23 | 2.50 | 2.55 | -0.15 | 0.15 | 0.26 | 1.942 | 0.625 | 42.44 | 14.3 |
| 6.8 | 3.86 | 3.11 | 3.24 | -0.33 | 0.25 | -0.56 | 2.44 | 2.63 | 2.58 | -0.25 | -0.04 | 0.25 | 1.957 | 0.651 | 44.90 | 14.9 |
| 6.9 | 4.45 | 3.11 | 2.80 | -0.07 | 0.13 | -0.33 | 2.98 | 2.90 | 3.39 | -0.62 | 0.21 | 0.25 | 2.011 | 0.768 | 53.69 | 17.0 |
| 7.0 | 3.02 | 2.78 | 2.21 | 0.58 | -0.31 | 0.10 | 3.83 | 3.18 | 3.22 | -0.96 | 0.45 | -0.26 | 1.871 | 0.912 | 64.67 | 17.9 |
| 7.1 | 2.74 | 2.50 | 2.28 | 0.72 | -0.07 | -0.31 | 3.64 | 2.68 | 2.84 | -0.27 | -0.15 | -0.17 | 1.797 | 0.849 | 61.13 | 16.1 |
| 7.2 | 2.68 | 3.20 | 2.49 | 0.31 | 0.32 | 0.05 | 2.89 | 2.47 | 2.37 | -0.22 | -0.24 | -0.02 | 1.815 | 0.710 | 51.81 | 14.1 |
| 7.3 | 2.40 | 2.97 | 2.65 | 0.48 | 0.32 | -0.18 | 2.92 | 3.25 | 2.69 | 0.24 | 0.36 | 0.03 | 1.825 | 0.810 | 59.92 | 15.5 |
| 7.4 | 2.56 | 2.61 | 2.82 | 0.38 | 0.08 | 0.18 | 2.87 | 3.01 | 2.92 | 0.18 | 0.50 | -0.13 | 1.820 | 0.806 | 60.46 | 15.4 |
| 7.5 | 2.33 | 2.66 | 2.45 | 0.25 | -0.33 | -0.23 | 2.63 | 3.05 | 2.83 | 0.14 | 0.33 | 0.14 | 1.767 | 0.802 | 61.00 | 15.0 |
| 7.6 | 2.61 | 2.74 | 2.22 | 0.41 | -0.44 | -0.32 | 2.96 | 3.50 | 2.52 | 0.25 | 0.34 | -0.21 | 1.794 | 0.834 | 64.22 | 15.6 |
| 7.7 | 2.72 | 2.17 | 2.71 | 0.40 | -0.81 | -0.27 | 2.45 | 2.91 | 2.62 | 0.13 | -0.01 | -0.24 | 1.761 | 0.754 | 58.87 | 14.4 |
| 7.8 | 2.78 | 2.19 | 2.29 | 0.12 | -0.24 | 0.11 | 3.28 | 3.07 | 3.43 | 0.92 | -0.99 | -0.89 | 1.800 | 0.905 | 71.59 | 16.4 |
| 7.9 | 2.08 | 2.07 | 2.32 | -0.64 | 0.32 | 0.36 | 2.60 | 2.68 | 2.38 | 0.35 | -0.39 | -0.05 | 1.658 | 0.770 | 61.69 | 14.2 |
| 8.0 | 2.78 | 2.49 | 3.24 | -0.52 | 0.32 | 0.59 | 2.72 | 2.93 | 2.77 | 0.28 | -0.09 | 0.24 | 1.848 | 0.759 | 61.55 | 15.4 |
| 8.1 | 3.25 | 2.74 | 2.89 | -0.75 | 0.38 | 0.24 | 2.48 | 2.66 | 3.08 | -0.13 | 0.25 | 0.31 | 1.870 | 0.733 | 60.14 | 14.9 |
| 8.2 | 2.74 | 1.99 | 2.24 | -0.20 | -0.08 | 0.06 | 3.95 | 3.22 | 3.97 | -0.96 | 0.81 | 0.48 | 1.831 | 1.014 | 84.27 | 18.6 |
| 8.3 | 1.64 | 1.64 | 1.38 | 0.61 | -0.37 | -0.44 | 3.28 | 2.73 | 2.93 | -0.38 | 0.43 | 0.08 | 1.567 | 0.951 | 80.02 | 17.1 |
| 8.4 | 2.21 | 1.75 | 1.45 | 0.29 | -0.28 | -0.22 | 2.72 | 2.56 | 2.46 | 0.05 | 0.13 | 0.01 | 1.573 | 0.821 | 69.86 | 14.0 |
| 8.5 | 2.21 | 1.44 | 1.90 | -0.05 | -0.17 | -0.18 | 3.46 | 2.82 | 2.47 | 0.06 | -0.39 | -0.43 | 1.628 | 0.895 | 77.09 | 15.4 |
| 8.6 | 1.69 | 1.57 | 1.78 | -0.07 | -0.05 | 0.02 | 3.14 | 2.36 | 2.49 | 0.15 | -0.09 | -0.44 | 1.554 | 0.856 | 74.64 | 14.2 |
| 8.7 | 1.45 | 1.43 | 1.55 | -0.02 | 0.00 | 0.22 | 3.29 | 2.46 | 2.89 | 0.11 | -0.17 | -0.37 | 1.535 | 0.938 | 82.73 | 15.9 |
| 8.8 | 0.91 | 1.42 | 1.39 | 0.00 | 0.13 | 0.29 | 3.24 | 2.50 | 2.56 | -0.14 | 0.23 | -0.20 | 1.461 | 0.946 | 84.40 | 16.1 |
| 8.9 | 0.64 | 1.33 | 1.25 | 0.15 | -0.02 | 0.32 | 2.92 | 1.95 | 2.40 | -0.18 | -0.06 | -0.03 | 1.364 | 0.888 | 80.13 | 14.7 |
| 9.0 | 1.04 | 1.50 | 1.48 | 0.04 | -0.02 | 0.24 | 2.37 | 1.87 | 2.31 | 0.14 | -0.07 | -0.11 | 1.396 | 0.782 | 71.33 | 12.2 |
| 9.1 | 1.16 | 1.97 | 1.50 | 0.19 | 0.05 | 0.20 | 2.37 | 2.32 | 2.15 | 0.00 | -0.12 | 0.01 | 1.466 | 0.777 | 71.71 | 12.6 |
| 9.2 | 1.45 | 1.93 | 2.00 | 0.31 | 0.02 | 0.11 | 2.06 | 2.27 | 2.19 | 0.37 | -0.15 | -0.08 | 1.518 | 0.716 | 66.80 | 11.5 |
| 9.3 | 1.63 | 1.53 | 1.49 | 0.11 | 0.04 | 0.67 | 1.97 | 2.03 | 2.16 | 0.09 | -0.05 | -0.11 | 1.435 | 0.714 | 67.29 | 11.6 |
| 9.4 | 1.65 | 1.90 | 1.75 | 0.12 | -0.19 | 0.35 | 1.99 | 1.98 | 2.30 | 0.46 | 0.06 | 0.50 | 1.500 | 0.696 | 66.33 | 10.8 |
| 9.5 | 1.56 | 1.55 | 1.69 | -0.32 | -0.19 | 0.10 | 2.24 | 2.05 | 2.32 | 0.32 | -0.06 | 0.46 | 1.471 | 0.750 | 72.19 | 11.9 |
| 9.6 | 1.47 | 1.70 | 1.32 | -0.19 | 0.12 | -0.14 | 2.19 | 2.00 | 2.04 | 0.12 | -0.04 | 0.45 | 1.425 | 0.729 | 70.89 | 11.2 |
| 9.7 | 1.67 | 1.68 | 1.57 | -0.14 | 0.04 | -0.19 | 1.78 | 2.00 | 1.69 | -0.09 | -0.02 | 0.08 | 1.431 | 0.638 | 62.70 | 9.4 |
| 9.8 | 1.62 | 1.75 | 1.81 | -0.08 | -0.03 | -0.13 | 1.79 | 1.64 | 1.62 | -0.03 | -0.04 | 0.13 | 1.439 | 0.585 | 58.06 | 8.6 |
| 9.9 | 1.60 | 1.87 | 1.75 | -0.03 | 0.01 | -0.31 | 1.95 | 1.79 | 1.83 | 0.12 | 0.04 | 0.14 | 1.465 | 0.635 | 63.67 | 9.7 |
| 10.0 | 1.77 | 2.03 | 1.89 | -0.02 | -0.03 | -0.18 | 1.77 | 1.86 | 1.71 | 0.03 | 0.01 | -0.13 | 1.500 | 0.593 | 60.12 | 9.1 |
| 10.1 | 2.04 | 2.08 | 2.13 | -0.29 | 0.02 | -0.10 | 1.83 | 1.75 | 1.67 | 0.12 | -0.02 | -0.06 | 1.549 | 0.565 | 57.80 | 9.2 |
| 10.2 | 1.91 | 2.17 | 2.10 | -0.16 | -0.01 | -0.01 | 1.77 | 1.66 | 1.86 | -0.04 | -0.04 | -0.19 | 1.544 | 0.571 | 59.06 | 9.2 |
| 10.3 | 2.15 | 2.34 | 2.09 | -0.12 | -0.03 | 0.01 | 1.68 | 1.79 | 1.67 | -0.11 | 0.06 | -0.08 | 1.578 | 0.543 | 56.70 | 9.1 |
| 10.4 | 2.38 | 2.49 | 2.41 | -0.12 | -0.09 | 0.06 | 1.86 | 1.93 | 1.74 | -0.01 | 0.05 | 0.03 | 1.654 | 0.557 | 58.68 | 10.0 |
| 10.5 | 2.38 | 2.43 | 2.55 | -0.11 | -0.19 | -0.02 | 1.87 | 2.03 | 1.86 | -0.16 | -0.05 | -0.03 | 1.668 | 0.575 | 61.23 | 10.4 |
| 10.6 | 2.50 | 2.49 | 2.58 | 0.00 | -0.12 | 0.02 | 1.89 | 1.87 | 1.91 | -0.11 | -0.07 | -0.08 | 1.685 | 0.561 | 60.23 | 10.4 |
| 10.7 | 2.55 | 2.70 | 2.68 | -0.06 | -0.07 | 0.05 | 2.07 | 2.07 | 2.00 | -0.08 | -0.09 | -0.11 | 1.730 | 0.592 | 64.18 | 11.3 |
| 10.8 | 2.60 | 2.57 | 2.76 | 0.01 | -0.09 | 0.07 | 2.29 | 2.25 | 2.22 | -0.11 | -0.09 | -0.02 | 1.749 | 0.643 | 70.42 | 12.2 |
| 10.9 | 2.46 | 2.73 | 2.62 | 0.10 | 0.00 | 0.24 | 2.46 | 2.29 | 2.37 | -0.09 | -0.15 | -0.06 | 1.750 | 0.679 | 74.97 | 12.8 |
| 11.0 | 2.58 | 2.62 | 2.64 | 0.02 | 0.03 | 0.08 | 2.41 | 2.52 | 2.56 | -0.01 | -0.07 | 0.14 | 1.764 | 0.708 | 78.92 | 13.3 |
| 11.1 | 2.24 | 2.57 | 2.40 | 0.05 | -0.03 | 0.07 | 2.59 | 2.53 | 2.63 | -0.04 | 0.05 | 0.15 | 1.723 | 0.750 | 84.32 | 13.6 |
| 11.2 | 2.28 | 2.46 | 2.45 | 0.08 | -0.09 | 0.06 | 2.54 | 2.79 | 2.81 | 0.10 | -0.15 | 0.09 | 1.735 | 0.782 | 88.75 | 14.2 |
| 11.3 | 2.39 | 2.42 | 2.30 | -0.02 | -0.08 | -0.04 | 2.36 | 2.69 | 2.65 | 0.08 | -0.05 | 0.13 | 1.712 | 0.750 | 85.86 | 13.5 |
| 11.4 | 2.38 | 2.31 | 2.26 | 0.05 | -0.04 | -0.03 | 2.50 | 2.89 | 2.69 | 0.07 | -0.19 | 0.01 | 1.712 | 0.786 | 90.83 | 14.1 |
| 11.5 | 2.44 | 2.20 | 2.12 | -0.11 | 0.05 | -0.02 | 2.61 | 2.65 | 2.69 | 0.13 | -0.20 | -0.01 | 1.692 | 0.783 | 91.29 | 13.9 |
| 11.6 | 2.20 | 2.31 | 2.06 | -0.16 | 0.20 | -0.04 | 2.77 | 2.75 | 2.75 | -0.05 | -0.03 | -0.04 | 1.690 | 0.815 | 95.86 | 14.5 |
| 11.7 | 2.16 | 2.28 | 1.99 | -0.03 | 0.07 | 0.01 | 2.89 | 2.87 | 2.73 | 0.02 | -0.14 | 0.01 | 1.687 | 0.839 | 99.44 | 14.8 |
| 11.8 | 2.15 | 2.01 | 2.03 | 0.04 | 0.13 | 0.03 | 3.01 | 3.13 | 2.78 | -0.06 | -0.08 | 0.07 | 1.685 | 0.882 | 105.53 | 15.6 |
| 11.9 | 1.92 | 1.97 | 2.01 | -0.02 | 0.08 | -0.01 | 2.84 | 2.78 | 2.63 | -0.02 | -0.09 | -0.02 | 1.636 | 0.841 | 101.41 | 14.5 |
| 12.0 | 2.07 | 2.11 | 2.09 | -0.03 | 0.20 | -0.10 | 2.91 | 2.89 | 2.84 | 0.03 | -0.05 | 0.03 | 1.681 | 0.856 | 104.17 | 15.2 |
| 12.1 | 1.93 | 1.93 | 2.08 | -0.07 | 0.17 | 0.03 | 2.94 | 3.03 | 2.82 | 0.00 | 0.00 | -0.04 | 1.660 | 0.883 | 108.28 | 15.5 |
| 12.2 | 1.98 | 1.93 | 1.94 | -0.04 | 0.14 | -0.04 | 2.76 | 2.95 | 2.83 | -0.08 | 0.02 | 0.01 | 1.642 | 0.866 | 107.12 | 15.1 |
| 12.3 | 2.00 | 1.83 | 2.02 | 0.04 | 0.06 | 0.04 | 3.00 | 2.82 | 2.79 | -0.01 | 0.08 | -0.05 | 1.647 | 0.872 | 108.70 | 15.2 |
| 12.4 | 1.95 | 2.07 | 1.97 | 0.08 | 0.16 | 0.02 | 3.12 | 3.02 | 2.88 | -0.03 | 0.15 | -0.03 | 1.674 | 0.898 | 112.92 | 15.9 |
| 12.5 | 1.85 | 1.73 | 2.01 | -0.01 | 0.13 | 0.11 | 3.02 | 2.88 | 2.96 | 0.06 | 0.03 | 0.08 | 1.636 | 0.903 | 114.42 | 15.7 |
| 13.0 | 1.66 | 1.68 | 1.71 | -0.02 | -0.01 | -0.05 | 3.25 | 3.04 | 3.02 | 0.09 | 0.04 | 0.09 | 1.614 | 0.962 | 126.70 | 16.8 |
| 13.5 | 1.18 | 1.34 | 1.45 | -0.05 | 0.01 | 0.01 | 3.34 | 3.40 | 3.36 | -0.05 | -0.06 | 0.15 | 1.572 | 1.071 | 146.60 | 19.0 |
| 14.0 | 0.81 | 0.89 | 1.07 | 0.02 | -0.01 | -0.08 | 3.38 | 3.60 | 3.44 | -0.02 | -0.05 | -0.10 | 1.503 | 1.155 | 163.88 | 20.9 |
| 14.5 | 0.01 | 0.22 | 0.40 | -0.01 | -0.12 | -0.12 | 3.19 | 3.45 | 3.37 | -0.08 | 0.01 | -0.13 | 1.332 | 1.251 | 183.89 | 24.0 |
| 15.0 | -0.12 | -0.22 | -0.06 | 0.12 | -0.05 | -0.05 | 2.90 | 3.06 | 2.99 | 0.01 | -0.01 | -0.14 | 1.195 | 1.249 | 189.91 | 25.1 |
| 15.5 | -0.14 | -0.33 | -0.26 | 0.01 | 0.00 | 0.09 | 2.63 | 2.66 | 2.73 | 0.11 | -0.03 | 0.00 | 1.104 | 1.210 | 190.08 | 25.0 |
| 16.0 | -0.25 | -0.38 | -0.18 | -0.03 | -0.06 | 0.07 | 2.38 | 2.36 | 2.48 | 0.06 | -0.05 | 0.04 | 1.038 | 1.160 | 188.18 | 24.6 |
| 16.5 | -0.22 | -0.40 | -0.40 | 0.01 | 0.00 | 0.09 | 2.26 | 2.13 | 2.14 | 0.01 | 0.04 | -0.03 | 0.965 | 1.128 | 188.71 | 24.9 |
| 17.0 | -0.43 | -0.28 | -0.28 | 0.01 | -0.09 | 0.03 | 1.96 | 1.85 | 2.03 | 0.02 | 0.04 | 0.04 | 0.907 | 1.073 | 184.96 | 24.3 |
| 17.5 | -0.62 | -0.57 | -0.72 | -0.03 | 0.12 | -0.02 | 2.06 | 2.15 | 2.09 | 0.02 | -0.01 | 0.15 | 0.883 | 1.190 | 211.15 | 28.9 |
| 18.0 | -0.87 | -0.70 | -0.70 | -0.06 | 0.02 | 0.04 | 1.57 | 1.49 | 1.45 | -0.03 | 0.03 | 0.03 | 0.681 | 1.104 | 201.45 | 32.7 |
| 18.5 | -0.70 | -0.64 | -0.61 | 0.00 | 0.01 | -0.06 | 1.15 | 1.24 | 1.29 | 0.00 | 0.04 | 0.02 | 0.607 | 1.009 | 189.20 | 32.6 |
| 19.0 | -0.48 | -0.50 | -0.46 | -0.01 | -0.03 | -0.04 | 1.08 | 1.09 | 1.14 | 0.00 | 0.01 | 0.00 | 0.601 | 0.917 | 176.68 | 29.4 |
| 19.5 | -0.38 | -0.40 | -0.38 | 0.01 | 0.01 | -0.04 | 0.97 | 0.97 | 0.99 | 0.02 | -0.02 | 0.01 | 0.576 | 0.848 | 167.50 | 28.0 |
| 20.0 | -0.35 | -0.28 | -0.31 | 0.01 | 0.00 | 0.00 | 0.85 | 0.89 | 0.91 | 0.02 | -0.01 | -0.06 | 0.560 | 0.790 | 160.18 | 26.8 |
| 20.5 | -0.30 | -0.30 | -0.23 | -0.02 | -0.01 | 0.04 | 0.86 | 0.89 | 0.85 | 0.00 | 0.01 | -0.03 | 0.563 | 0.769 | 159.86 | 25.8 |
| 21.0 | -0.24 | -0.23 | -0.25 | -0.01 | 0.00 | -0.03 | 0.74 | 0.78 | 0.79 | 0.02 | -0.01 | -0.02 | 0.532 | 0.723 | 153.91 | 25.9 |
| 21.5 | -0.23 | -0.23 | -0.26 | 0.00 | 0.00 | 0.02 | 0.66 | 0.68 | 0.70 | 0.00 | -0.01 | 0.02 | 0.491 | 0.693 | 151.01 | 27.4 |
| 22.0 | -0.18 | -0.21 | -0.23 | -0.01 | -0.01 | 0.01 | 0.57 | 0.56 | 0.59 | 0.00 | -0.01 | -0.01 | 0.451 | 0.639 | 142.43 | 28.2 |
| 22.5 | -0.15 | -0.19 | -0.16 | -0.02 | 0.00 | -0.02 | 0.51 | 0.50 | 0.48 | -0.02 | 0.01 | 0.01 | 0.422 | 0.586 | 133.71 | 28.7 |
| 23.0 | -0.09 | -0.10 | -0.11 | -0.01 | -0.01 | 0.01 | 0.40 | 0.41 | 0.41 | 0.00 | 0.02 | 0.00 | 0.398 | 0.509 | 118.68 | 28.1 |
| 23.5 | -0.03 | -0.04 | -0.03 | 0.00 | 0.01 | 0.01 | 0.36 | 0.37 | 0.37 | 0.00 | 0.01 | 0.00 | 0.410 | 0.447 | 106.37 | 25.0 |
| 24.0 | 0.03 | 0.02 | 0.02 | 0.01 | 0.00 | 0.01 | 0.33 | 0.32 | 0.33 | -0.01 | 0.00 | -0.01 | 0.417 | 0.389 | 94.62 | 22.8 |
| 24.5 | 0.07 | 0.07 | 0.06 | 0.01 | 0.00 | 0.00 | 0.30 | 0.31 | 0.30 | 0.00 | -0.02 | 0.00 | 0.434 | 0.350 | 86.92 | 20.4 |
| 25.0 | 0.09 | 0.09 | 0.09 | 0.00 | 0.00 | -0.01 | 0.27 | 0.27 | 0.27 | 0.01 | 0.00 | 0.00 | 0.434 | 0.313 | 79.20 | 19.4 |

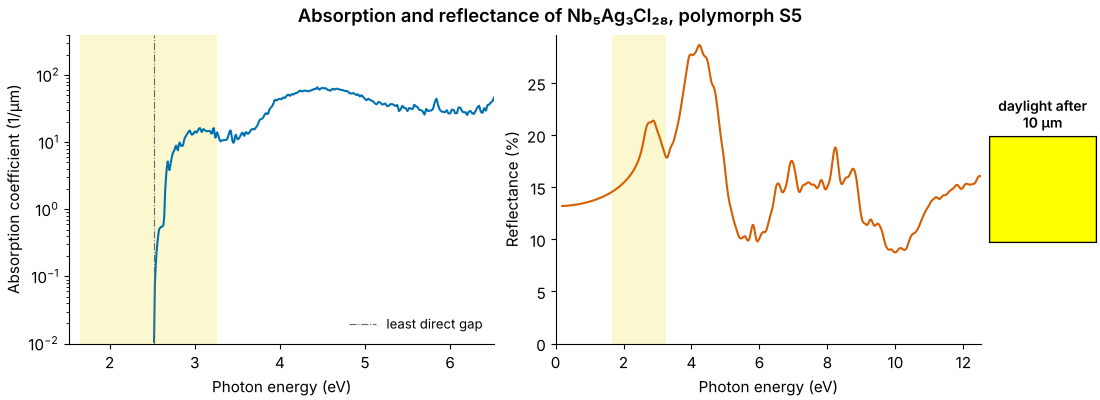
The absorption coefficient of the mean permittivity (left), and the reflectance face on as a mean over polarisations, smoothed by 0.05 eV (middle), moved up by 0.90 eV to HSE06's gap. Yellow marks the visible range. The square is the colour of daylight after 10 µm of the crystal, with no loss to reflection.

Daylight that has passed 10 µm of the crystal has the CIELAB coordinates L* 98, a* -25, b* 111, which is yellow. With no shift it has L* 0, a* 0, b* 0, which is black. Daylight and the eye are the CIE's standards, D65 and the observer of 1931.

These are the most prominent peaks of the mean ε₂ between bands below 13 eV, after smoothing by 0.1 eV. The shares are those of the transitions within 0.25 eV of each, by the shells on which they start and end.

| Energy (eV) | ε₂ | Largest shares |
| --- | --- | --- |
| 3.04 | 2.30 | Ag d → Nb d 51%, Cl p → Nb d 30% and Ag d → Cl p 10% |
| 4.20 | 6.24 | Cl p → Nb d 54%, Ag d → Nb d 25% and Cl p → Cl p 11% |
| 8.20 | 3.32 | Cl p → Nb d 45%, Ag d → Nb d 15% and Cl p → Cl p 14% |

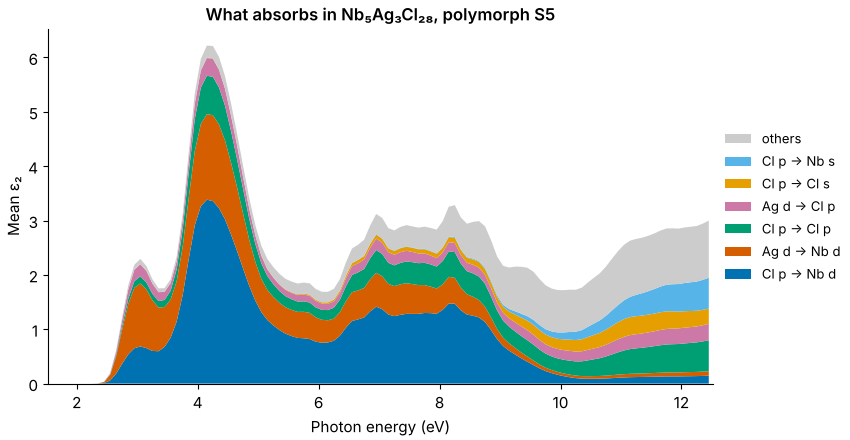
The mean ε₂, moved up by 0.90 eV to HSE06's gap, smoothed by 0.1 eV and split by the shells on which its transitions start and end. The shares are those at the coarser mesh's points, by the states' weights in the atoms' spheres.

#### Energy loss and films

A fast electron loses energy in proportion to −Im(1/ε), which peaks at a plasmon, where ε₁ passes through zero. A peak at which ε₁ stays far from zero comes from transitions between bands, and the main plasmon can lie above the range shown. Local fields, which are left out, move such peaks, and transitions above 30 eV count here only by their static part. The curve is highest near the end of its range, and isn't reliable there, since local fields can damp such a rise strongly and the calculated bands are running out.

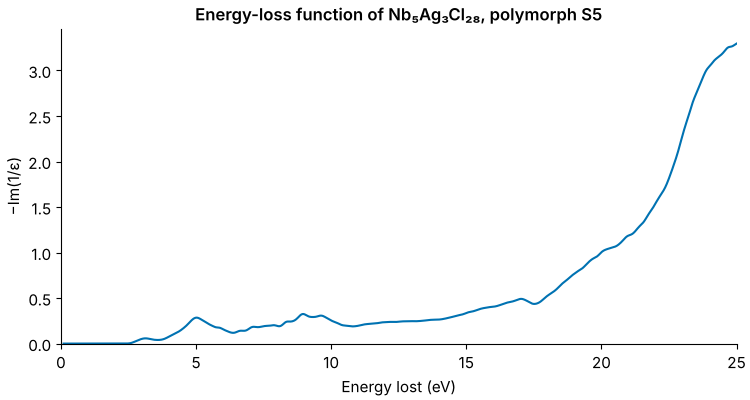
The loss function of the mean permittivity, as fast electrons would see it at small angles, moved up by 0.90 eV to HSE06's gap, smoothed by 0.1 eV.

A free-standing film of thickness d passes the share |(1 − r²) e^(iδ) / (1 − r² e^(2iδ))|² of the light, with r = (√ε − 1)/(√ε + 1) and δ = 2π √ε d/λ. The table gives it in %, for the mean permittivity.

| Wavelength (nm) | 50 nm | 200 nm | 1000 nm |
| --- | --- | --- | --- |
| 193 | 17.8 | 0.2 | 0.0 |
| 248 | 11.2 | 0.0 | 0.0 |
| 355 | 36.1 | 6.3 | 0.0 |
| 405 | 27.1 | 2.5 | 0.0 |
| 486 | 46.5 | 87.1 | 40.8 |
| 589 | 55.7 | 54.3 | 87.9 |
| 656 | 60.3 | 57.7 | 95.6 |
| 1064 | 78.9 | 82.5 | 93.2 |
| 1550 | 88.6 | 59.0 | 78.2 |
| 2500 | 95.2 | 64.5 | 70.2 |

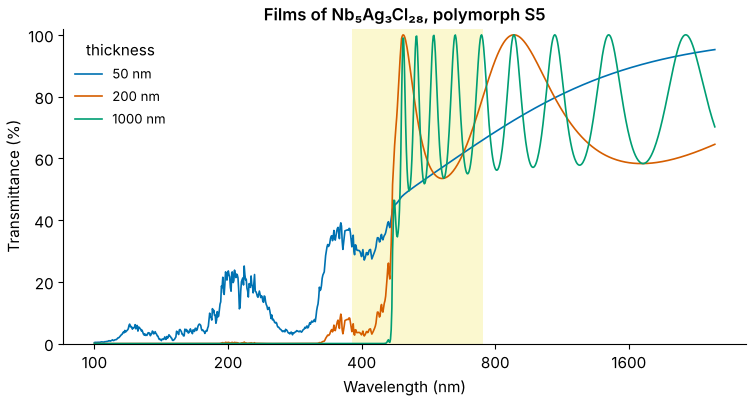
The transmittance of free-standing films of fine grains, with their interference fringes, moved up by 0.90 eV to HSE06's gap. Yellow marks the visible range.

#### Refractive index

Under the gap the principal indices are the roots of the tensor's eigenvalues, and the birefringence is the greatest less the least. The lattice's part, which lowers the index in the infrared, is left out.

| Wavelength (nm) | Least | Middle | Greatest | Mean | Birefringence |
| --- | --- | --- | --- | --- | --- |
| 589 | 2.258 | 2.321 | 2.374 | 2.318 | 0.116 |
| 656 | 2.218 | 2.273 | 2.321 | 2.271 | 0.104 |
| 1064 | 2.139 | 2.183 | 2.223 | 2.182 | 0.084 |
| 1550 | 2.119 | 2.160 | 2.198 | 2.159 | 0.079 |
| 2500 | 2.108 | 2.148 | 2.185 | 2.147 | 0.077 |
| 5000 | 2.103 | 2.142 | 2.179 | 2.142 | 0.076 |

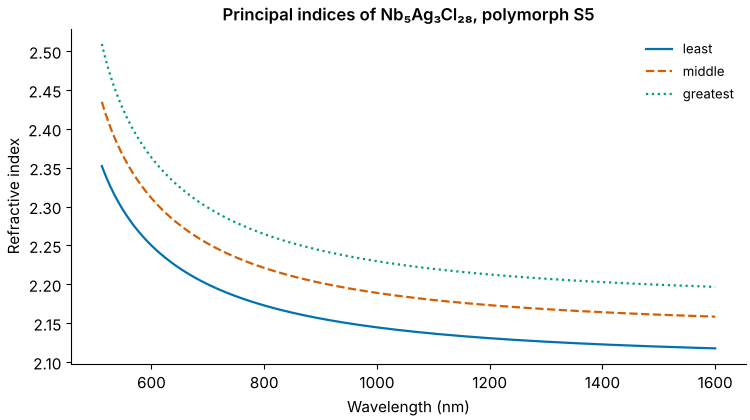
The three principal refractive indices where the crystal doesn't absorb by direct transitions, moved up by 0.90 eV to HSE06's gap. The lattice's part is left out.

Up to 1.89 eV the mean permittivity fits Sellmeier's form n² = 2.9530 + 1.6280 λ²/(λ² − 0.11248), with λ in µm, and misses by 3.6e-04 as a root mean square. From it come the group index, n − λ dn/dλ, and the dispersion of the group velocity, λ³/(2πc²) d²n/dλ². The lattice's part, which turns the dispersion negative in the infrared, is left out.

| Wavelength (nm) | Index | Group index | Dispersion (fs²/mm) |
| --- | --- | --- | --- |
| 656 | 2.271 | 2.614 | 1701 |
| 1064 | 2.182 | 2.273 | 585 |
| 1550 | 2.159 | 2.198 | 339 |
| 2500 | 2.147 | 2.161 | 192 |

#### Excitons

The gap is indirect, so this is the exciton between the two band edges, and not the one that light makes directly. The band structure's run gave the edges' curvatures along x, y and z, as inverse masses in units of the free electron's: 0.231, 0.262, 0.000 for holes and 0.651, 0.147, 0.073 for electrons. Their means are 0.164 and 0.290, so the reduced mass is μ = 1/(0.164 + 0.290) = 2.199. With the electronic permittivity ε = 4.58, the hydrogen model binds an exciton by 13.606 eV × μ/ε² = 1426 meV, at a radius of 0.529 Å × ε/μ = 1.1 Å. That radius is under 8 Å, the least at which the model is trusted here, so the number only says that the exciton is tightly bound.

#### As a solar absorber

A film of thickness d with a mirror behind it absorbs the share 1 − exp(−2αd) of each energy in the standard spectrum AM1.5G (ASTM G173, 1000 W/m²), which gives its short-circuit current J. Its dark current is taken as the emission of a perfect absorber with its gap of 2.5214 eV, without spin–orbit coupling, at 300 K: J₀ = 2πq (kT)³ (x² + 2x + 2) exp(−x)/(h³c²) = 1.17e-36 mA/cm², with q the electron's charge and x the gap over kT. So a weak edge lowers the current, and isn't allowed to raise the open-circuit voltage, V = kT ln(J/J₀ + 1)/q. The efficiency is the greatest power on the diode's curve, J × V × the fill factor, over the sunlight's. All the sunlight above the gap would give 5.9 mA/cm² and 12.1%, which is Shockley and Queisser's limit. Defects, reflection and transport are left out.

| Thickness (nm) | J (mA/cm²) | Share of the light above the gap (%) | V (V) | Fill factor | Efficiency (%) |
| --- | --- | --- | --- | --- | --- |
| 50 | 2.90 | 49 | 2.167 | 0.936 | 5.9 |
| 100 | 3.88 | 65 | 2.174 | 0.936 | 7.9 |
| 200 | 4.51 | 76 | 2.178 | 0.936 | 9.2 |
| 500 | 4.96 | 84 | 2.180 | 0.936 | 10.1 |
| 1000 | 5.27 | 89 | 2.182 | 0.936 | 10.8 |
| 2000 | 5.55 | 94 | 2.183 | 0.936 | 11.4 |
| 5000 | 5.79 | 97 | 2.184 | 0.936 | 11.8 |

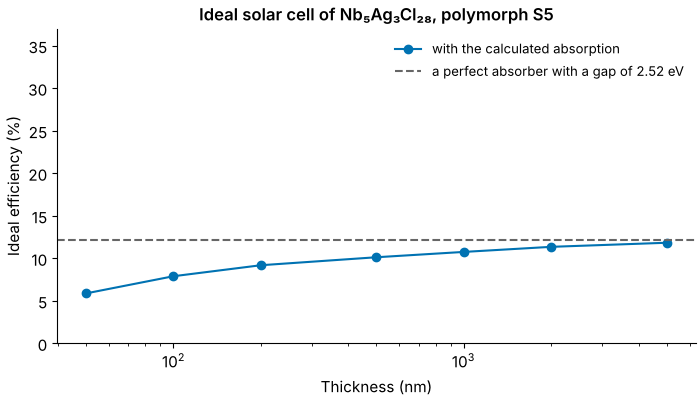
An ideal solar cell's efficiency against the film's thickness, with two passes of the light and a perfect absorber's dark current.

#### Error bars

Each value was found again from the coarser mesh's spectrum, and with the gap raised by its own error bar. Its error bar is the root of the sum of the two changes' squares. That covers the sampling of the Brillouin zone alone, and not along a₃, where both meshes have the same count. The last column has each value with r²SCAN+rVV10's own gap, and so shows how much it hangs on the functional. Neither covers excitons, local fields or the lattice's motion.

|  | Finer mesh | Coarser mesh | Gap raised by its error bar | ± | With no shift |
| --- | --- | --- | --- | --- | --- |
| Mean electronic permittivity after the shift | 4.581 | 4.591 | 4.579 | 0.010 | 5.231 |
| Least principal permittivity | 4.418 | 4.424 | 4.416 | 0.006 | 5.008 |
| Greatest principal permittivity | 4.742 | 4.758 | 4.740 | 0.016 | 5.448 |
| Mean index at 589 nm | 2.3176 | 2.3207 | 2.3169 | 0.0031 | – |
| Birefringence at 589 nm without local fields | 0.1159 | 0.1194 | 0.1157 | 0.0035 | – |
| Energy at which absorption first reaches 1 per µm (eV) | 2.644 | 2.608 | 2.644 | 0.036 | 1.748 |
| Absorption 0.5 eV above the least direct gap (1/µm) | 13.85 | 16.62 | 14.10 | 2.79 | 9.36 |
| Absorption 1 eV above the least direct gap (1/µm) | 11.47 | 9.87 | 11.51 | 1.60 | 8.36 |
| Ideal solar efficiency of a 500 nm film (%) | 10.13 | 9.90 | 10.10 | 0.23 | 26.44 |
| Ideal solar efficiency of a 2 µm film (%) | 11.35 | 10.47 | 11.32 | 0.88 | 28.47 |
| Solar limit of a perfect absorber with the same gap (%) | 12.14 | 12.14 | 12.10 | 0.04 | 30.21 |
| Reflectance at 589 nm (%) | 15.77 | 15.81 | 15.76 | 0.04 | 21.04 |

The error bar of HSE06's gaps is the 0.0021 eV between its two meshes, and covers the mesh alone.

#### Limits

The shift rests on HSE06. Another hybrid can give another gap, which the error bars don't cover.

The exciton's radius is too small for the hydrogen model, so its binding is only a rough size.

Local fields differ between the axes, so they can change the birefringence by far more than its error bar here. A self-consistent response to a field includes them, and this spectrum doesn't.



Further known sources of error: the limited number of empty bands.

## Carrier masses of Nb5Ag3Cl28 (S5)

The bands are VASP's, in r²SCAN, with a Hubbard U where the polymorph has one.

The values are those of state S5, which stands for the polymorph.

### The bands

The cell, in Å, is the one relaxed in r²SCAN+rVV10, with 36 atoms. Tensors below are in its Cartesian frame, directions in square brackets are the nearest short multiples of its vectors, within 8°, and k-points are fractions of its reciprocal vectors.

```
    6.2920    -0.0046    -0.0211
    0.0348     9.3290    -0.0213
    0.1433     1.5914    15.6465
```

The density was found in r²SCAN without spin–orbit coupling, in VASP, with plane waves to 500 eV on a 4×3×2 mesh. rVV10, which serves the forces, is left out.

VASP printed these iterations, with the energy, its change and the residuals:

```
       N       E                     dE             d eps       ncg     rms          rms(c)
DAV:   1    -0.406518413931E+03   -0.40652E+03   -0.10721E+01  7328   0.152E+01    0.361E+01
DAV:   2    -0.406287812892E+03    0.23060E+00   -0.96356E-01  7880   0.628E+00    0.172E+01
DAV:   3    -0.406323862116E+03   -0.36049E-01   -0.30835E-01  7696   0.386E+00    0.393E+00
DAV:   4    -0.406229423051E+03    0.94439E-01   -0.11924E-01  7776   0.208E+00    0.313E+00
DAV:   5    -0.406233538444E+03   -0.41154E-02   -0.29933E-02  7304   0.852E-01    0.216E+00
DAV:   6    -0.406234635983E+03   -0.10975E-02   -0.56611E-03  8224   0.338E-01    0.507E-01
DAV:   7    -0.406234535969E+03    0.10001E-03   -0.13277E-03  7208   0.172E-01    0.878E-01
DAV:   8    -0.406234411420E+03    0.12455E-03   -0.47953E-04  6464   0.975E-02    0.356E-01
DAV:   9    -0.406234368192E+03    0.43228E-04   -0.11614E-04  3184   0.493E-02    0.158E-01
DAV:  10    -0.406234356506E+03    0.11687E-04   -0.20005E-04  3848   0.575E-02    0.865E-02
DAV:  11    -0.406234361242E+03   -0.47359E-05   -0.83928E-05  3040   0.617E-02    0.488E-02
DAV:  12    -0.406234363261E+03   -0.20196E-05   -0.35387E-05  3024   0.400E-02
   1 F= -.40623436E+03 E0= -.40623436E+03  d E =-.830776E-50
```

Transport needs the bands' slopes within a few kT of each edge, which a uniform mesh smooths over where a valley is narrow. So the levels were found on an 8×6×4 mesh. No band bends sharply enough near an edge to need a finer spacing there. The mesh has 100 distinct k-points. 19 valence and 15 conduction bands come within 1.2 eV of the edges, and BoltzTraP2 fitted each by a Fourier series that reaches 116 Å in real space. The density, the levels and the fit took 3553 s on 16 CPUs (Intel Xeon).

These are the levels in eV that VASP returned at those k-points, beginning with the nearest to either edge. V1 is the highest valence level and C1 the lowest conduction level.

| k | V3 | V2 | V1 | C1 | C2 | C3 |
| --- | --- | --- | --- | --- | --- | --- |
| (0.5, 0, 0.5) | 1.2037 | 1.2753 | 1.4495 | 3.0785 | 3.2113 | 3.2606 |
| (0.5, 0, 0) | 1.2022 | 1.2749 | 1.4497 | 3.0840 | 3.2031 | 3.2540 |
| (0.5, 0, 0.25) | 1.2029 | 1.2751 | 1.4496 | 3.0812 | 3.2071 | 3.2573 |
| (0.5, 0.167, 0.5) | 1.2015 | 1.2731 | 1.4382 | 3.0840 | 3.2016 | 3.2374 |
| (0.5, 0.167, 0.25) | 1.2006 | 1.2725 | 1.4383 | 3.0859 | 3.1976 | 3.2407 |
| (0.5, 0.5, 0.5) | 1.1982 | 1.2740 | 1.4006 | 3.0865 | 3.1748 | 3.2467 |
| (0.5, 0.167, −0.25) | 1.2014 | 1.2738 | 1.4376 | 3.0878 | 3.2008 | 3.2424 |
| (0.5, 0.333, 0.5) | 1.1980 | 1.2720 | 1.4139 | 3.0883 | 3.1832 | 3.2325 |
| (0.5, 0.167, 0) | 1.2006 | 1.2732 | 1.4378 | 3.0898 | 3.1968 | 3.2469 |
| (0.5, 0.5, 0.25) | 1.1998 | 1.2743 | 1.3997 | 3.0913 | 3.1746 | 3.2434 |
| (0.375, 0, 0) | 1.1673 | 1.2767 | 1.4369 | 3.1203 | 3.2247 | 3.2475 |
| (0.375, 0, −0.25) | 1.1678 | 1.2768 | 1.4368 | 3.1167 | 3.2296 | 3.2517 |
| (0.375, 0, 0.25) | 1.1689 | 1.2768 | 1.4367 | 3.1174 | 3.2282 | 3.2497 |
| (0.375, 0, 0.5) | 1.1693 | 1.2771 | 1.4367 | 3.1139 | 3.2331 | 3.2537 |
| (0.5, 0.333, 0.25) | 1.1976 | 1.2717 | 1.4134 | 3.0916 | 3.1810 | 3.2314 |
| (0.5, 0.333, −0.25) | 1.1996 | 1.2727 | 1.4130 | 3.0924 | 3.1840 | 3.2451 |
| (0.375, −0.167, 0.5) | 1.1696 | 1.2768 | 1.4326 | 3.1196 | 3.2157 | 3.2454 |
| (0.375, −0.167, −0.25) | 1.1686 | 1.2764 | 1.4323 | 3.1188 | 3.2143 | 3.2502 |
| (0.5, 0.333, 0) | 1.1992 | 1.2725 | 1.4125 | 3.0960 | 3.1814 | 3.2426 |
| (0.375, −0.167, 0.25) | 1.1698 | 1.2768 | 1.4318 | 3.1242 | 3.2180 | 3.2434 |
| (0.5, 0.5, 0) | 1.2013 | 1.2745 | 1.3989 | 3.0967 | 3.1741 | 3.2381 |
| (0.375, −0.167, 0) | 1.1689 | 1.2765 | 1.4315 | 3.1235 | 3.2161 | 3.2487 |
| (0.375, 0.167, 0.25) | 1.1668 | 1.2717 | 1.4209 | 3.1229 | 3.2175 | 3.2381 |
| (0.375, 0.167, 0) | 1.1659 | 1.2719 | 1.4206 | 3.1264 | 3.2156 | 3.2420 |
| (0.375, 0.167, 0.5) | 1.1681 | 1.2721 | 1.4203 | 3.1181 | 3.2309 | 3.2328 |
| (0.375, 0.167, −0.25) | 1.1672 | 1.2722 | 1.4201 | 3.1213 | 3.2252 | 3.2408 |
| (0.375, −0.333, 0.5) | 1.1787 | 1.2762 | 1.4099 | 3.1223 | 3.1977 | 3.2412 |
| (0.25, 0, 0) | 1.1310 | 1.2686 | 1.4098 | 3.1948 | 3.2299 | 3.2589 |
| (0.25, 0, 0.25) | 1.1300 | 1.2693 | 1.4098 | 3.1929 | 3.2299 | 3.2549 |
| (0.25, 0, 0.5) | 1.1288 | 1.2687 | 1.4095 | 3.1855 | 3.2304 | 3.2623 |
| (0.25, 0, −0.25) | 1.1297 | 1.2678 | 1.4095 | 3.1870 | 3.2314 | 3.2665 |
| (0.375, 0.5, 0.5) | 1.1820 | 1.2792 | 1.3903 | 3.1192 | 3.1950 | 3.2471 |
| (0.375, −0.333, 0.25) | 1.1778 | 1.2755 | 1.4089 | 3.1275 | 3.2029 | 3.2459 |
| (0.375, −0.333, −0.25) | 1.1794 | 1.2764 | 1.4089 | 3.1220 | 3.1965 | 3.2470 |
| (0.25, −0.167, 0.5) | 1.1691 | 1.2784 | 1.4084 | 3.1894 | 3.2262 | 3.2570 |
| (0.25, −0.167, 0.25) | 1.1684 | 1.2783 | 1.4079 | 3.1971 | 3.2249 | 3.2532 |
| (0.25, −0.167, −0.25) | 1.1717 | 1.2776 | 1.4079 | 3.1853 | 3.2258 | 3.2616 |
| (0.375, −0.333, 0) | 1.1785 | 1.2757 | 1.4079 | 3.1274 | 3.2014 | 3.2531 |
| (0.25, −0.167, 0) | 1.1710 | 1.2775 | 1.4074 | 3.1920 | 3.2252 | 3.2571 |
| (0.375, 0.333, 0.5) | 1.1716 | 1.2731 | 1.3970 | 3.1209 | 3.2083 | 3.2361 |
| (0.375, 0.5, −0.25) | 1.1824 | 1.2792 | 1.3890 | 3.1214 | 3.1941 | 3.2479 |
| (0.375, 0.333, −0.25) | 1.1714 | 1.2728 | 1.3961 | 3.1230 | 3.2057 | 3.2454 |
| (0.375, 0.5, 0.25) | 1.1796 | 1.2773 | 1.3897 | 3.1252 | 3.1930 | 3.2484 |
| (0.375, 0.333, 0.25) | 1.1690 | 1.2720 | 1.3971 | 3.1275 | 3.2003 | 3.2333 |
| (0.375, 0.5, 0) | 1.1801 | 1.2772 | 1.3884 | 3.1279 | 3.1918 | 3.2478 |
| (0.375, 0.333, 0) | 1.1689 | 1.2717 | 1.3961 | 3.1300 | 3.1975 | 3.2412 |
| (0.25, 0.167, 0) | 1.1288 | 1.2622 | 1.3950 | 3.1915 | 3.2254 | 3.2601 |
| (0.25, 0.167, 0.25) | 1.1315 | 1.2631 | 1.3949 | 3.1902 | 3.2208 | 3.2627 |
| (0.25, 0.167, 0.5) | 1.1310 | 1.2623 | 1.3943 | 3.1827 | 3.2248 | 3.2675 |
| (0.25, 0.167, −0.25) | 1.1282 | 1.2612 | 1.3943 | 3.1836 | 3.2302 | 3.2641 |
| (0.25, −0.333, 0.5) | 1.1970 | 1.2872 | 1.3920 | 3.1881 | 3.2094 | 3.2594 |
| (0.25, −0.333, −0.25) | 1.1991 | 1.2857 | 1.3911 | 3.1823 | 3.2135 | 3.2617 |
| (0.25, −0.333, 0.25) | 1.1946 | 1.2861 | 1.3910 | 3.1933 | 3.2120 | 3.2620 |
| (0.25, −0.333, 0) | 1.1967 | 1.2845 | 1.3901 | 3.1870 | 3.2163 | 3.2655 |
| (0, 0.5, 0.5) | 1.2090 | 1.2918 | 1.3711 | 3.1417 | 3.2215 | 3.2665 |
| (0.125, 0, 0.25) | 1.1765 | 1.2471 | 1.3862 | 3.1800 | 3.2338 | 3.2529 |
| (0.125, 0, 0.5) | 1.1774 | 1.2461 | 1.3861 | 3.1765 | 3.2301 | 3.2528 |
| (0.125, 0, 0) | 1.1764 | 1.2459 | 1.3860 | 3.1800 | 3.2428 | 3.2487 |
| (0.125, 0, −0.25) | 1.1772 | 1.2447 | 1.3858 | 3.1767 | 3.2333 | 3.2554 |
| (0, 0.5, 0.25) | 1.2106 | 1.2928 | 1.3718 | 3.1432 | 3.2207 | 3.2710 |
| (0, 0.333, −0.25) | 1.2117 | 1.2891 | 1.3653 | 3.1437 | 3.2364 | 3.2528 |
| (0, 0.333, 0) | 1.2103 | 1.2885 | 1.3654 | 3.1440 | 3.2316 | 3.2632 |
| (0, 0.5, 0) | 1.2123 | 1.2938 | 1.3724 | 3.1449 | 3.2199 | 3.2789 |
| (0.125, −0.167, 0.5) | 1.2051 | 1.2641 | 1.3831 | 3.1814 | 3.2299 | 3.2477 |
| (0.125, −0.167, 0.25) | 1.2064 | 1.2638 | 1.3826 | 3.1805 | 3.2388 | 3.2532 |
| (0.125, −0.167, −0.25) | 1.2042 | 1.2627 | 1.3826 | 3.1749 | 3.2349 | 3.2549 |
| (0.125, −0.167, 0) | 1.2056 | 1.2623 | 1.3821 | 3.1747 | 3.2423 | 3.2636 |
| (0, 0, 0.5) | 1.2040 | 1.2299 | 1.3792 | 3.1517 | 3.2196 | 3.2507 |
| (0, 0.333, 0.5) | 1.2095 | 1.2876 | 1.3655 | 3.1492 | 3.2189 | 3.2505 |
| (0, 0.333, 0.25) | 1.2080 | 1.2870 | 1.3655 | 3.1493 | 3.2174 | 3.2572 |
| (0, 0, 0.25) | 1.2030 | 1.2296 | 1.3788 | 3.1537 | 3.2208 | 3.2523 |
| (0, 0.167, 0) | 1.2066 | 1.2509 | 1.3713 | 3.1497 | 3.2300 | 3.2562 |
| (0, 0.167, 0.25) | 1.2056 | 1.2501 | 1.3717 | 3.1498 | 3.2224 | 3.2491 |
| (0, 0, 0) | 1.2021 | 1.2294 | 1.3783 | 3.1553 | 3.2261 | 3.2478 |
| (0.125, −0.333, 0.5) | 1.2117 | 1.2921 | 1.3753 | 3.1744 | 3.2224 | 3.2744 |
| (0.125, 0.167, 0) | 1.1724 | 1.2533 | 1.3751 | 3.1717 | 3.2429 | 3.2523 |
| (0.125, 0.167, 0.25) | 1.1732 | 1.2538 | 1.3749 | 3.1709 | 3.2346 | 3.2534 |
| (0.125, 0.167, −0.25) | 1.1744 | 1.2520 | 1.3749 | 3.1750 | 3.2344 | 3.2500 |
| (0.125, −0.333, −0.25) | 1.2130 | 1.2893 | 1.3749 | 3.1757 | 3.2182 | 3.2749 |
| (0.125, 0.167, 0.5) | 1.1752 | 1.2526 | 1.3748 | 3.1744 | 3.2266 | 3.2509 |
| (0.125, −0.333, 0.25) | 1.2130 | 1.2923 | 1.3746 | 3.1691 | 3.2380 | 3.2741 |
| (0.125, −0.333, 0) | 1.2143 | 1.2895 | 1.3743 | 3.1700 | 3.2328 | 3.2749 |
| (0, 0.167, −0.25) | 1.2093 | 1.2516 | 1.3716 | 3.1541 | 3.2285 | 3.2438 |
| (0, 0.167, 0.5) | 1.2085 | 1.2508 | 1.3720 | 3.1544 | 3.2206 | 3.2388 |
| (0.25, 0.333, 0.25) | 1.1619 | 1.2786 | 1.3727 | 3.1860 | 3.2124 | 3.2694 |
| (0.25, 0.333, 0.5) | 1.1652 | 1.2783 | 1.3726 | 3.1815 | 3.2154 | 3.2673 |
| (0.25, 0.333, 0) | 1.1602 | 1.2769 | 1.3723 | 3.1882 | 3.2086 | 3.2740 |
| (0.25, 0.333, −0.25) | 1.1636 | 1.2765 | 1.3721 | 3.1831 | 3.2121 | 3.2723 |
| (0.25, 0.5, 0.5) | 1.1906 | 1.2942 | 1.3714 | 3.1829 | 3.2053 | 3.2651 |
| (0.25, 0.5, 0.25) | 1.1867 | 1.2934 | 1.3708 | 3.1860 | 3.2063 | 3.2722 |
| (0.25, 0.5, −0.25) | 1.1914 | 1.2919 | 1.3704 | 3.1825 | 3.2056 | 3.2686 |
| (0.25, 0.5, 0) | 1.1875 | 1.2911 | 1.3697 | 3.1860 | 3.2058 | 3.2762 |
| (0.125, 0.5, 0.25) | 1.2013 | 1.2992 | 1.3673 | 3.1671 | 3.2229 | 3.2817 |
| (0.125, 0.5, 0.5) | 1.2027 | 1.2981 | 1.3671 | 3.1663 | 3.2204 | 3.2712 |
| (0.125, 0.5, 0) | 1.2038 | 1.2976 | 1.3669 | 3.1701 | 3.2188 | 3.2833 |
| (0.125, 0.5, −0.25) | 1.2052 | 1.2965 | 1.3668 | 3.1692 | 3.2166 | 3.2719 |
| (0.125, 0.333, 0) | 1.1869 | 1.2868 | 1.3599 | 3.1651 | 3.2334 | 3.2682 |
| (0.125, 0.333, −0.25) | 1.1900 | 1.2856 | 1.3596 | 3.1666 | 3.2300 | 3.2614 |
| (0.125, 0.333, 0.25) | 1.1864 | 1.2874 | 1.3599 | 3.1690 | 3.2232 | 3.2648 |
| (0.125, 0.333, 0.5) | 1.1895 | 1.2862 | 1.3597 | 3.1712 | 3.2189 | 3.2591 |

BoltzTraP2 returned 1.4497 eV for the valence band's top and 3.0786 eV for the conduction band's bottom. Their difference is a gap of 1.629 eV, against 1.620 eV in the run that relaxed the cell, which had rVV10 and other settings. The gap is left as it is, with no hybrid's correction.

A series can swing between its points, so 24 further k-points beside the edges were calculated and kept out of the fit:

| k | V1 calculated | V1 fitted | C1 calculated | C1 fitted |
| --- | --- | --- | --- | --- |
| (−0.496, −0.012, −0.011) | 1.4496 | 1.4496 | 3.0841 | 3.0841 |
| (0.48, −0.009, 0.028) | 1.4493 | 1.4494 | 3.0850 | 3.0847 |
| (0.488, 0.032, −0.071) | 1.4489 | 1.4489 | 3.0845 | 3.0844 |
| (0.449, 0.059, 0.057) | 1.4447 | 1.4447 | 3.0913 | 3.0905 |
| (−0.496, −0.012, 0.239) | 1.4495 | 1.4495 | 3.0815 | 3.0816 |
| (0.48, −0.009, 0.278) | 1.4492 | 1.4492 | 3.0818 | 3.0815 |
| (0.488, 0.032, 0.179) | 1.4489 | 1.4490 | 3.0828 | 3.0827 |
| (0.449, 0.059, 0.307) | 1.4447 | 1.4446 | 3.0871 | 3.0863 |
| (−0.496, −0.012, 0.489) | 1.4494 | 1.4494 | 3.0786 | 3.0786 |
| (0.48, −0.009, −0.472) | 1.4492 | 1.4492 | 3.0795 | 3.0794 |
| (0.488, 0.032, 0.429) | 1.4488 | 1.4488 | 3.0792 | 3.0792 |
| (0.449, 0.059, −0.443) | 1.4444 | 1.4444 | 3.0859 | 3.0853 |
| (−0.496, 0.155, −0.011) | 1.4394 | 1.4395 | 3.0893 | 3.0892 |
| (0.48, 0.158, 0.028) | 1.4376 | 1.4377 | 3.0903 | 3.0903 |
| (0.488, 0.199, −0.071) | 1.4324 | 1.4324 | 3.0919 | 3.0920 |
| (0.449, 0.226, 0.057) | 1.4244 | 1.4244 | 3.0993 | 3.0989 |
| (−0.496, 0.155, 0.239) | 1.4399 | 1.4399 | 3.0854 | 3.0855 |
| (0.48, 0.158, 0.278) | 1.4381 | 1.4380 | 3.0861 | 3.0861 |
| (0.488, 0.199, 0.179) | 1.4330 | 1.4330 | 3.0894 | 3.0894 |
| (0.449, 0.226, 0.307) | 1.4250 | 1.4249 | 3.0947 | 3.0942 |
| (−0.496, 0.155, 0.489) | 1.4398 | 1.4399 | 3.0834 | 3.0834 |
| (0.48, 0.158, −0.472) | 1.4378 | 1.4378 | 3.0846 | 3.0846 |
| (0.488, 0.199, 0.429) | 1.4332 | 1.4332 | 3.0858 | 3.0857 |
| (0.449, 0.226, −0.443) | 1.4245 | 1.4246 | 3.0927 | 3.0922 |

Over all the bands, weighted by how near each level is to its edge, the root mean square miss is 0.7 meV. The series doesn't overshoot the calculated edges.

### Valleys and band edges

A valley is a minimum of a band's distance from the gap. Minima with a barrier of under 15 meV between them count as one valley, which is placed at a point of symmetry if it holds one, and its depth is that of its lowest point. These lie within 0.3 eV of their edge. Copies are those that symmetry makes, less any that are joined in that way, and more copies or bands hold more carriers at the same energy.

| Carriers | k | Depth (eV) | Copies | Bands |
| --- | --- | --- | --- | --- |
| holes | (0.5, 0, 0) | 0.000 | 1 | 1 |
| holes | (0, 0.5, 0) | 0.150 | 1 | 1 |
| holes | (0, 0.5, 0) | 0.233 | 1 | 1 |
| holes | (0.5, 0, 0.5) | 0.246 | 1 | 1 |
| holes | (0, 0.5, 0) | 0.285 | 1 | 1 |
| holes | (0.5, 0.5, 0.5) | 0.288 | 1 | 1 |
| electrons | (0.5, 0, 0.5) | 0.000 | 1 | 1 |
| electrons | (0, 0.5, 0.5) | 0.063 | 1 | 1 |
| electrons | (0.5, 0.5, 0) | 0.096 | 1 | 1 |
| electrons | (0.5, 0.5, 0) | 0.146 | 1 | 1 |
| electrons | (0, 0, 0) | 0.159 | 1 | 1 |
| electrons | (0.5, 0, 0) | 0.202 | 1 | 1 |
| electrons | (0.5, 0, 0.5) | 0.225 | 1 | 1 |
| electrons | (0, 0.5, 0.5) | 0.258 | 1 | 1 |
| electrons | (−0.283, 0.5, −0.25) | 0.297 | 2 | 1 |

The highest valence band is 0.09 eV wide among the calculated points, and the lowest conduction band 0.12 eV.

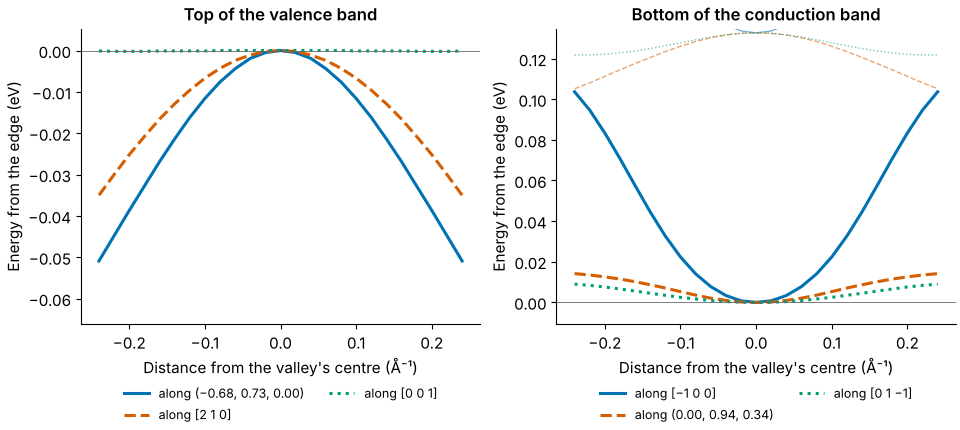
The interpolated bands of Nb5Ag3Cl28 (S5) near each edge, in r²SCAN, along the three principal axes of that side's conductivity. Thick lines are the band at the edge, and thin ones any of the next three that come into view. The two panels have their own scales.

The band at the holes' edge, in eV from that edge, through k = (0.5, 0, 0):

| Distance (Å⁻¹) | Along (−0.68, 0.73, 0.00) | Along [2 1 0] | Along [0 0 1] |
| --- | --- | --- | --- |
| −0.24 | −0.0509 | −0.0350 | −0.0001 |
| −0.22 | −0.0448 | −0.0300 | −0.0002 |
| −0.20 | −0.0387 | −0.0252 | −0.0002 |
| −0.18 | −0.0328 | −0.0208 | −0.0002 |
| −0.16 | −0.0269 | −0.0166 | −0.0001 |
| −0.14 | −0.0214 | −0.0129 | −0.0001 |
| −0.12 | −0.0162 | −0.0096 | −0.0001 |
| −0.10 | −0.0116 | −0.0067 | −0.0001 |
| −0.08 | −0.0076 | −0.0043 | 0.0000 |
| −0.06 | −0.0044 | −0.0024 | 0.0000 |
| −0.04 | −0.0019 | −0.0011 | 0.0000 |
| −0.02 | −0.0005 | −0.0002 | 0.0000 |
| 0.00 | 0.0000 | 0.0000 | 0.0000 |
| 0.02 | −0.0005 | −0.0002 | 0.0000 |
| 0.04 | −0.0019 | −0.0011 | 0.0000 |
| 0.06 | −0.0044 | −0.0024 | 0.0000 |
| 0.08 | −0.0076 | −0.0043 | 0.0000 |
| 0.10 | −0.0116 | −0.0067 | −0.0001 |
| 0.12 | −0.0162 | −0.0096 | −0.0001 |
| 0.14 | −0.0214 | −0.0129 | −0.0001 |
| 0.16 | −0.0269 | −0.0166 | −0.0001 |
| 0.18 | −0.0328 | −0.0208 | −0.0002 |
| 0.20 | −0.0387 | −0.0252 | −0.0002 |
| 0.22 | −0.0448 | −0.0300 | −0.0002 |
| 0.24 | −0.0509 | −0.0350 | −0.0001 |

Its rise is its mean move away from the gap at ±0.04 Å⁻¹, and a parabola has m/mₑ = 3.81 eV Å² × k² over that rise. These masses are the fitted series' at this one point, and the next section's average over all the warm carriers.

| Along | Rise (meV) | Mass (mₑ) |
| --- | --- | --- |
| (−0.68, 0.73, 0.00) | 1.90 | 3.2 |
| [2 1 0] | 1.10 | 5.5 |
| [0 0 1] | 0.00 | flat |

The band at the electrons' edge, in eV from that edge, through k = (0.5, 0, 0.5):

| Distance (Å⁻¹) | Along [−1 0 0] | Along (0.00, 0.94, 0.34) | Along [0 1 −1] |
| --- | --- | --- | --- |
| −0.24 | 0.1037 | 0.0141 | 0.0089 |
| −0.22 | 0.0947 | 0.0134 | 0.0083 |
| −0.20 | 0.0834 | 0.0125 | 0.0075 |
| −0.18 | 0.0708 | 0.0114 | 0.0065 |
| −0.16 | 0.0575 | 0.0101 | 0.0055 |
| −0.14 | 0.0445 | 0.0086 | 0.0044 |
| −0.12 | 0.0326 | 0.0070 | 0.0034 |
| −0.10 | 0.0223 | 0.0052 | 0.0024 |
| −0.08 | 0.0140 | 0.0035 | 0.0016 |
| −0.06 | 0.0077 | 0.0020 | 0.0008 |
| −0.04 | 0.0033 | 0.0009 | 0.0003 |
| −0.02 | 0.0007 | 0.0001 | 0.0000 |
| 0.00 | −0.0001 | −0.0001 | −0.0001 |
| 0.02 | 0.0007 | 0.0001 | 0.0000 |
| 0.04 | 0.0033 | 0.0009 | 0.0003 |
| 0.06 | 0.0077 | 0.0020 | 0.0008 |
| 0.08 | 0.0140 | 0.0035 | 0.0016 |
| 0.10 | 0.0223 | 0.0052 | 0.0024 |
| 0.12 | 0.0326 | 0.0070 | 0.0034 |
| 0.14 | 0.0445 | 0.0086 | 0.0044 |
| 0.16 | 0.0575 | 0.0101 | 0.0055 |
| 0.18 | 0.0708 | 0.0114 | 0.0065 |
| 0.20 | 0.0834 | 0.0125 | 0.0075 |
| 0.22 | 0.0947 | 0.0134 | 0.0083 |
| 0.24 | 0.1037 | 0.0141 | 0.0089 |

Its rises and masses are found in the same way. A rise that is smaller than the fit's miss gives only a rough mass.

| Along | Rise (meV) | Mass (mₑ) |
| --- | --- | --- |
| [−1 0 0] | 3.40 | 1.8 |
| (0.00, 0.94, 0.34) | 1.00 | 6.1 |
| [0 1 −1] | 0.40 | 15 |

### Effective masses

The mass that counts for conduction averages over every valley and band that the carriers occupy. With one time τ between collisions, σ = ne²τ/m, so the calculated σ/τ and n give the tensor 1/m without any knowledge of τ.

For holes at 300 K, BoltzTraP2 returned these densities and conductivities, with σ/τ in 10¹⁶ S/(m s):

| Fermi level into the band (eV) | Holes per cm³ | xx | xy | xz | yy | yz | zz |
| --- | --- | --- | --- | --- | --- | --- | --- |
| −0.270 | 1.21×10¹⁶ | 0.0034 | −0.0007 | 0.0000 | 0.0035 | 0.0000 | 0.0000 |
| −0.250 | 2.62×10¹⁶ | 0.0074 | −0.0015 | 0.0000 | 0.0076 | 0.0000 | 0.0000 |
| −0.230 | 5.67×10¹⁶ | 0.0161 | −0.0033 | −0.0001 | 0.0165 | 0.0000 | 0.0000 |
| −0.210 | 1.23×10¹⁷ | 0.0348 | −0.0072 | −0.0001 | 0.0358 | −0.0001 | 0.0001 |
| −0.190 | 2.66×10¹⁷ | 0.0754 | −0.0156 | −0.0002 | 0.0777 | −0.0001 | 0.0001 |
| −0.170 | 5.77×10¹⁷ | 0.1633 | −0.0338 | −0.0005 | 0.1682 | −0.0003 | 0.0003 |
| −0.150 | 1.25×10¹⁸ | 0.3537 | −0.0731 | −0.0011 | 0.3643 | −0.0007 | 0.0006 |
| −0.130 | 2.71×10¹⁸ | 0.7648 | −0.1581 | −0.0024 | 0.7876 | −0.0015 | 0.0013 |
| −0.110 | 5.85×10¹⁸ | 1.6493 | −0.3405 | −0.0052 | 1.6980 | −0.0032 | 0.0027 |
| −0.090 | 1.26×10¹⁹ | 3.5358 | −0.7284 | −0.0111 | 3.6380 | −0.0068 | 0.0058 |
| −0.070 | 2.69×10¹⁹ | 7.4865 | −1.5346 | −0.0235 | 7.6925 | −0.0143 | 0.0124 |
| −0.050 | 5.66×10¹⁹ | 15.4535 | −3.1350 | −0.0487 | 15.8341 | −0.0295 | 0.0259 |

Between those rows, the 1.0×10¹⁷ holes per cm³ of a net doping of 10¹⁷ have this σ/τ, in the same unit:

```
    0.028305    -0.005856    -0.000089
   -0.005856     0.029157    -0.000054
   -0.000089    -0.000054     0.000046
```

Dividing by ne²/mₑ = 0.2818, also in that unit, gives 1/m in 1/mₑ:

```
    0.10045    -0.02078    -0.00032
   -0.02078     0.10347    -0.00019
   -0.00032    -0.00019     0.00016
```

Its principal masses are 8.1 along (−0.68, 0.73, 0.00), 12 along [2 1 0] and over 30 along [0 0 1]. The conductivity mass of grains side by side is their harmonic mean, 14.7 mₑ. The Fermi level lies 0.215 eV from the edge, inside the gap, where one parabolic band of free electrons would hold 6.05×10¹⁵ per cm³. The density-of-states mass is therefore (1.00×10¹⁷/6.05×10¹⁵)^(2/3) = 6.49 mₑ.

With four different tenths of the k-points left out of the fit, though never the two at the edges, the conductivity mass is 14.71, 14.71, 14.71 and 14.69. Its largest change, 0.012 mₑ, is taken as the error from the sampling.

For electrons at 300 K, BoltzTraP2 returned these densities and conductivities, with σ/τ in 10¹⁶ S/(m s):

| Fermi level into the band (eV) | Electrons per cm³ | xx | xy | xz | yy | yz | zz |
| --- | --- | --- | --- | --- | --- | --- | --- |
| −0.269 | 1.06×10¹⁶ | 0.0136 | 0.0000 | 0.0000 | 0.0003 | 0.0000 | 0.0003 |
| −0.249 | 2.30×10¹⁶ | 0.0296 | 0.0000 | 0.0000 | 0.0007 | 0.0001 | 0.0006 |
| −0.229 | 4.98×10¹⁶ | 0.0641 | −0.0001 | 0.0000 | 0.0016 | 0.0002 | 0.0012 |
| −0.209 | 1.08×10¹⁷ | 0.1388 | −0.0001 | 0.0001 | 0.0035 | 0.0004 | 0.0026 |
| −0.189 | 2.34×10¹⁷ | 0.3009 | −0.0003 | 0.0002 | 0.0076 | 0.0008 | 0.0057 |
| −0.169 | 5.06×10¹⁷ | 0.6519 | −0.0007 | 0.0004 | 0.0164 | 0.0017 | 0.0123 |
| −0.149 | 1.10×10¹⁸ | 1.4118 | −0.0015 | 0.0010 | 0.0355 | 0.0037 | 0.0265 |
| −0.129 | 2.37×10¹⁸ | 3.0541 | −0.0032 | 0.0021 | 0.0768 | 0.0081 | 0.0574 |
| −0.109 | 5.13×10¹⁸ | 6.5919 | −0.0068 | 0.0044 | 0.1655 | 0.0175 | 0.1236 |
| −0.089 | 1.10×10¹⁹ | 14.1578 | −0.0143 | 0.0092 | 0.3539 | 0.0375 | 0.2644 |
| −0.069 | 2.35×10¹⁹ | 30.0931 | −0.0291 | 0.0182 | 0.7458 | 0.0798 | 0.5573 |
| −0.049 | 4.94×10¹⁹ | 62.6143 | −0.0552 | 0.0325 | 1.5262 | 0.1662 | 1.1403 |

Between those rows, the 1.0×10¹⁷ electrons per cm³ of a net doping of 10¹⁷ have this σ/τ, in the same unit:

```
    0.128725    -0.000135     0.000088
   -0.000135     0.003243     0.000342
    0.000088     0.000342     0.002422
```

Dividing by ne²/mₑ = 0.2818, also in that unit, gives 1/m in 1/mₑ:

```
    0.45681    -0.00048     0.00031
   -0.00048     0.01151     0.00121
    0.00031     0.00121     0.00860
```

Its principal masses are 2.2 along [1 0 0], over 30 along (0.00, 0.94, 0.34) and over 30 along [0 −1 1]. The conductivity mass of grains side by side is their harmonic mean, 6.29 mₑ. The Fermi level lies 0.211 eV from the edge, inside the gap, where one parabolic band of free electrons would hold 7.19×10¹⁵ per cm³. The density-of-states mass is therefore (1.00×10¹⁷/7.19×10¹⁵)^(2/3) = 5.78 mₑ.

With four different tenths of the k-points left out of the fit, though never the two at the edges, the conductivity mass is 6.257, 6.293, 6.295 and 6.299. Its largest change, 0.033 mₑ, is taken as the error from the sampling. BoltzTraP2's four fits and sums, for both carriers, took 27 s on 4 CPUs (AMD EPYC).

Hotter carriers reach further from the edge, where a band is no longer a parabola and other valleys begin:

| Carriers | T (K) | Lightest | Middle | Heaviest | Conductivity mass | Density-of-states mass |
| --- | --- | --- | --- | --- | --- | --- |
| holes | 300 | 8.14 | 12.3 | over 30 | 14.7 | 6.49 |
| holes | 600 | 17.1 | 24.6 | over 30 | over 30 | 5.57 |
| holes | 900 | 26.3 | over 30 | over 30 | over 30 | 5.02 |
| electrons | 300 | 2.19 | over 30 | over 30 | 6.29 | 5.78 |
| electrons | 600 | 4.66 | over 30 | over 30 | 13.0 | 5.75 |
| electrons | 900 | 8.94 | over 30 | over 30 | 23.8 | 5.96 |

### The undoped crystal

A band holds carriers as N = 2(m kT/2πħ²)^(3/2) levels at its edge would, with m the density-of-states mass above. Heat then excites nᵢ = √(N_c N_v) exp(−E_g/2kT) of each kind. The gap is 1.629 eV, as these bands have it, with no hybrid's correction, which may make nᵢ too high, and is kept at its value for atoms at rest.

| T (K) | N_c (per cm³) | N_v (per cm³) | E_g/2kT | nᵢ (per cm³) | Fermi level above the valence top (eV) |
| --- | --- | --- | --- | --- | --- |
| 300 | 3.49×10²⁰ | 4.14×10²⁰ | 31.51 | 7.90×10⁶ | 0.817 |
| 600 | 9.79×10²⁰ | 9.33×10²⁰ | 15.75 | 1.38×10¹⁴ | 0.813 |
| 900 | 1.90×10²¹ | 1.47×10²¹ | 10.50 | 4.59×10¹⁶ | 0.805 |

### Limits

A mass's error bar is its largest change when a tenth of the k-points is left out of the fit. That covers the sampling alone, and not the functional or the model. Spin–orbit coupling is left out of S5, though heavy elements make up much of a band edge in the run that relaxed the cell, so that side's mass is uncertain. No Boltzmann mobility is given for holes. The holes' conductivity mass is over 3 electron masses, so they would go only about an atomic spacing between collisions, and band transport doesn't describe them. No Boltzmann mobility is given for electrons. The electrons' conductivity mass is over 3 electron masses, so they would go only about an atomic spacing between collisions, and band transport doesn't describe them. Whether the crystal can be doped is a question for its defects.

## Thermoelectric transport in Nb5Ag3Cl28 (S5)

The bands are VASP's, in r²SCAN, with a Hubbard U where the polymorph has one.

The values are those of state S5, which stands for the polymorph. The bands, and any rates of scattering, are those of the calculation of the carriers.

### From the bands alone

The Seebeck coefficient S is the mean entropy that a carrier takes with it, over its charge. It depends on how the time between collisions changes with energy, and not on its size, so with few carriers, all of one kind, the bands nearly settle it. Rigid bands are filled to each doping. Two simple models show how much it hangs on the scattering: one time for all carriers, and a rate in proportion to the density of states, as sound waves give. σ/τ is the conductivity for each second of that one time. A mean S is tr(σS)/tr σ, in which each direction counts by its conductivity, so off-diagonal terms can put it outside the three entries shown. The second model's rate can turn the sign of S, which is that model's doing and no prediction. Where heat excites about as many carriers as the doping gives, electrons and holes cancel in S, which then hangs on the gap and on the ratio of their times.

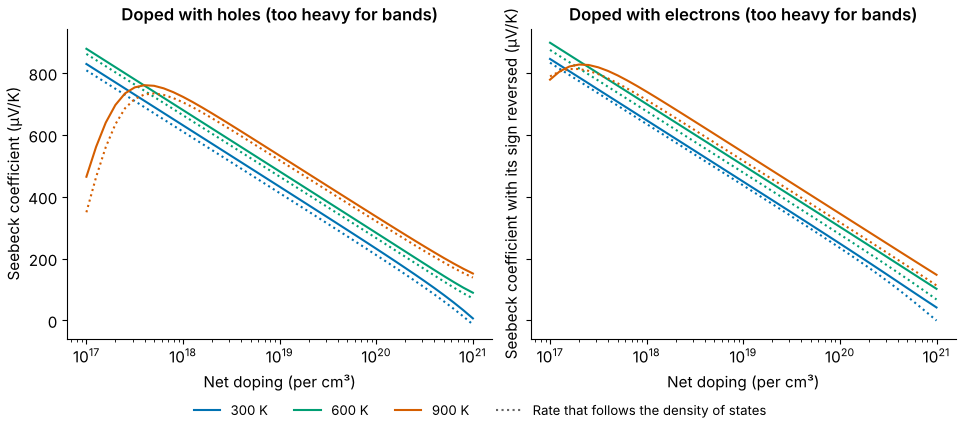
The Seebeck coefficient of Nb5Ag3Cl28 (S5) from its bands alone, for grains side by side. Solid lines give every carrier the same time between collisions, and dotted ones a rate of scattering in proportion to the density of states. Where the carriers are too heavy for bands, the values are only formal.

With holes, which are too heavy for band transport, so that these are formal values, BoltzTraP2's sums give the following, with S in μV/K:

| T (K) | Net doping per cm³ | Fermi level into the band (eV) | S xx | S yy | S zz | Mean S | Mean S in the second model | σ/τ (S/(m s)) |
| --- | --- | --- | --- | --- | --- | --- | --- | --- |
| 300 | 10¹⁷ | −0.215 | +833 | +828 | +868 | +829 | +809 | 1.92×10¹⁴ |
| 300 | 3×10¹⁷ | −0.187 | +738 | +733 | +773 | +735 | +714 | 5.75×10¹⁴ |
| 300 | 10¹⁸ | −0.156 | +634 | +629 | +669 | +631 | +610 | 1.92×10¹⁵ |
| 300 | 3×10¹⁸ | −0.127 | +540 | +534 | +575 | +536 | +516 | 5.74×10¹⁵ |
| 300 | 10¹⁹ | −0.096 | +436 | +431 | +471 | +432 | +412 | 1.90×10¹⁶ |
| 300 | 3×10¹⁹ | −0.067 | +341 | +335 | +376 | +337 | +317 | 5.63×10¹⁶ |
| 300 | 10²⁰ | −0.034 | +235 | +230 | +271 | +232 | +211 | 1.79×10¹⁷ |
| 300 | 3×10²⁰ | 0.000 | +135 | +130 | +173 | +132 | +111 | 4.64×10¹⁷ |
| 300 | 10²¹ | +0.050 | +4 | +9 | +69 | +6 | −13 | 8.42×10¹⁷ |
| 600 | 10¹⁷ | −0.473 | +880 | +879 | +956 | +879 | +862 | 9.32×10¹³ |
| 600 | 3×10¹⁷ | −0.416 | +785 | +784 | +862 | +784 | +767 | 2.80×10¹⁴ |
| 600 | 10¹⁸ | −0.354 | +681 | +681 | +758 | +680 | +664 | 9.32×10¹⁴ |
| 600 | 3×10¹⁸ | −0.297 | +587 | +586 | +664 | +586 | +569 | 2.79×10¹⁵ |
| 600 | 10¹⁹ | −0.234 | +483 | +482 | +560 | +482 | +465 | 9.27×10¹⁵ |
| 600 | 3×10¹⁹ | −0.177 | +388 | +387 | +466 | +387 | +370 | 2.75×10¹⁶ |
| 600 | 10²⁰ | −0.113 | +284 | +283 | +363 | +283 | +266 | 8.86×10¹⁶ |
| 600 | 3×10²⁰ | −0.051 | +188 | +188 | +273 | +188 | +170 | 2.40×10¹⁷ |
| 600 | 10²¹ | +0.030 | +90 | +90 | +188 | +89 | +71 | 5.55×10¹⁷ |
| 900 | 10¹⁷ | −0.731 | +231 | +826 | −900 | +465 | +350 | 9.43×10¹³ |
| 900 | 3×10¹⁷ | −0.657 | +692 | +817 | −143 | +751 | +711 | 1.98×10¹⁴ |
| 900 | 10¹⁸ | −0.565 | +720 | +728 | +640 | +723 | +705 | 6.24×10¹⁴ |
| 900 | 3×10¹⁸ | −0.480 | +639 | +635 | +702 | +636 | +620 | 1.86×10¹⁵ |
| 900 | 10¹⁹ | −0.387 | +537 | +531 | +617 | +533 | +518 | 6.18×10¹⁵ |
| 900 | 3×10¹⁹ | −0.301 | +442 | +437 | +524 | +439 | +423 | 1.84×10¹⁶ |
| 900 | 10²⁰ | −0.206 | +339 | +333 | +422 | +335 | +320 | 6.00×10¹⁶ |
| 900 | 3×10²⁰ | −0.116 | +248 | +241 | +329 | +243 | +228 | 1.69×10¹⁷ |
| 900 | 10²¹ | −0.004 | +158 | +147 | +233 | +152 | +138 | 4.59×10¹⁷ |

With four different tenths of the k-points left out of the fit, the mean S at 300 K and 10¹⁹ holes per cm³ is +432.3, +432.3, +432.3 and +432.4.

With electrons, which are too heavy for band transport, so that these are formal values, BoltzTraP2's sums give the following, with S in μV/K:

| T (K) | Net doping per cm³ | Fermi level into the band (eV) | S xx | S yy | S zz | Mean S | Mean S in the second model | σ/τ (S/(m s)) |
| --- | --- | --- | --- | --- | --- | --- | --- | --- |
| 300 | 10¹⁷ | −0.211 | −846 | −863 | −832 | −846 | −834 | 4.48×10¹⁴ |
| 300 | 3×10¹⁷ | −0.182 | −751 | −768 | −737 | −751 | −739 | 1.34×10¹⁵ |
| 300 | 10¹⁸ | −0.151 | −647 | −664 | −633 | −647 | −635 | 4.48×10¹⁵ |
| 300 | 3×10¹⁸ | −0.123 | −552 | −570 | −539 | −553 | −540 | 1.34×10¹⁶ |
| 300 | 10¹⁹ | −0.092 | −448 | −467 | −436 | −449 | −436 | 4.46×10¹⁶ |
| 300 | 3×10¹⁹ | −0.062 | −353 | −376 | −342 | −354 | −341 | 1.33×10¹⁷ |
| 300 | 10²⁰ | −0.029 | −248 | −284 | −243 | −248 | −234 | 4.32×10¹⁷ |
| 300 | 3×10²⁰ | +0.006 | −148 | −226 | −166 | −150 | −130 | 1.19×10¹⁸ |
| 300 | 10²¹ | +0.058 | −34 | −192 | −136 | −42 | +1 | 2.65×10¹⁸ |
| 600 | 10¹⁷ | −0.475 | −891 | −1007 | −986 | −898 | −875 | 2.17×10¹⁴ |
| 600 | 3×10¹⁷ | −0.418 | −796 | −913 | −892 | −804 | −780 | 6.50×10¹⁴ |
| 600 | 10¹⁸ | −0.356 | −692 | −809 | −788 | −700 | −676 | 2.17×10¹⁵ |
| 600 | 3×10¹⁸ | −0.299 | −598 | −714 | −693 | −605 | −582 | 6.49×10¹⁵ |
| 600 | 10¹⁹ | −0.237 | −494 | −611 | −590 | −501 | −478 | 2.16×10¹⁶ |
| 600 | 3×10¹⁹ | −0.180 | −399 | −516 | −496 | −407 | −383 | 6.43×10¹⁶ |
| 600 | 10²⁰ | −0.116 | −294 | −414 | −395 | −303 | −278 | 2.08×10¹⁷ |
| 600 | 3×10²⁰ | −0.056 | −198 | −323 | −308 | −207 | −180 | 5.77×10¹⁷ |
| 600 | 10²¹ | +0.019 | −88 | −224 | −224 | −102 | −67 | 1.45×10¹⁸ |
| 900 | 10¹⁷ | −0.751 | −829 | −286 | −1033 | −779 | −789 | 1.51×10¹⁴ |
| 900 | 3×10¹⁷ | −0.677 | −818 | −788 | −958 | −821 | −799 | 3.68×10¹⁴ |
| 900 | 10¹⁸ | −0.585 | −727 | −827 | −858 | −740 | −713 | 1.19×10¹⁵ |
| 900 | 3×10¹⁸ | −0.500 | −634 | −746 | −763 | −647 | −620 | 3.56×10¹⁵ |
| 900 | 10¹⁹ | −0.407 | −530 | −644 | −660 | −544 | −516 | 1.18×10¹⁶ |
| 900 | 3×10¹⁹ | −0.321 | −435 | −549 | −565 | −449 | −421 | 3.53×10¹⁶ |
| 900 | 10²⁰ | −0.227 | −331 | −446 | −462 | −345 | −317 | 1.15×10¹⁷ |
| 900 | 3×10²⁰ | −0.139 | −236 | −351 | −370 | −251 | −221 | 3.27×10¹⁷ |
| 900 | 10²¹ | −0.037 | −129 | −247 | −272 | −147 | −113 | 9.01×10¹⁷ |

With four different tenths of the k-points left out of the fit, the mean S at 300 K and 10¹⁹ electrons per cm³ is −448.0, −448.5, −448.3 and −448.3.

### Limits

The error bar on a Seebeck coefficient from the bands alone is its largest change when a tenth of the k-points is left out of the fit. That covers the sampling alone, and not the functional or the model. Spin–orbit coupling is left out of S5, though heavy elements make up much of a band edge in the run that relaxed the cell, so that side's mass is uncertain. No power factor is given for holes. The holes' conductivity mass is over 3 electron masses, so they would go only about an atomic spacing between collisions, and band transport doesn't describe them. No power factor is given for electrons. The electrons' conductivity mass is over 3 electron masses, so they would go only about an atomic spacing between collisions, and band transport doesn't describe them. The holes are so heavy that they may hop, and the Seebeck coefficient of a band then doesn't apply. The electrons are so heavy that they may hop, and the Seebeck coefficient of a band then doesn't apply. The bands are taken as rigid, and as they are at 0 K. Whether the crystal can be doped so far, or survives these temperatures, isn't decided here.
